# Simulated properties of La2GaCu10Si5Sb6, polymorph F1-2 (part 2 of 2)

La2GaCu10Si5Sb6 is treated as an alloy, with no charges. A structure search gave the polymorphs and their orderings their names. “The learned potential” is the interatomic potential of that search. PET-MAD and PET-OMat are open learned potentials, and are named wherever they're used. These logs supplement a report on the compound, whose other calculations supply the inputs that aren't derived here.

F1-2, an ordered state, as partly relaxed in r²SCAN+rVV10 with no U, in fractional coordinates:
P1; a 6.140, b 8.287, c 18.262, α 90.0, β 94.1, γ 109.9
La 0.089 0.519 0.915
La 0.422 0.605 0.136
La 0.085 0.024 0.911
La 0.422 0.106 0.137
Ga 0.326 0.831 0.265
Ga 0.321 0.331 0.264
Si 0.256 0.564 0.622
Si 0.830 0.957 0.624
Si 0.061 0.763 0.046
Si 0.800 0.699 0.548
Si 0.220 0.803 0.539
Si 0.244 0.060 0.614
Si 0.836 0.460 0.627
Si 0.050 0.261 0.042
Si 0.796 0.202 0.548
Si 0.217 0.305 0.538
Cu 0.273 0.818 0.406
Cu 0.926 0.731 0.309
Cu 0.642 0.908 0.499
Cu 0.707 0.679 0.974
Cu 0.889 0.971 0.076
Cu 0.020 0.755 0.170
Cu 0.421 0.857 0.665
Cu 0.683 0.671 0.678
Cu 0.378 0.594 0.490
Cu 0.803 0.953 0.756
Cu 0.270 0.318 0.407
Cu 0.323 0.081 0.743
Cu 0.924 0.231 0.309
Cu 0.640 0.412 0.499
Cu 0.890 0.471 0.077
Cu 0.017 0.254 0.168
Cu 0.418 0.353 0.664
Cu 0.697 0.175 0.677
Cu 0.396 0.098 0.488
Cu 0.774 0.444 0.757
Sb 0.121 0.761 0.772
Sb 0.505 0.626 0.346
Sb 0.813 0.953 0.219
Sb 0.632 0.665 0.830
Sb 0.965 0.990 0.404
Sb 0.483 0.887 0.995
Sb 0.114 0.297 0.769
Sb 0.505 0.127 0.346
Sb 0.813 0.453 0.218
Sb 0.961 0.491 0.404
Sb 0.656 0.162 0.844
Sb 0.486 0.358 0.996
La has 16 to 19 neighbours at 3.12–4.43 Å (uncounted ones from 3.91); Ga has 7 neighbours at 2.37–3.21 Å (uncounted ones from 2.99); Cu has 8 to 11 neighbours at 2.30–3.66 Å (uncounted ones from 3.03); Si has 7 to 9 neighbours at 2.30–3.37 Å (uncounted ones from 3.44); Sb has 6 to 8 neighbours at 2.56–3.93 Å (uncounted ones from 2.99).

A calculation below may use another cell or other axes, or relax the structure again.

## Molecular dynamics of La2GaCu10Si5Sb6, polymorph F1-2

Classical molecular dynamics in a learned interatomic potential, by velocity Verlet with stochastic rescaling of the velocities and of the cell, which sample the constant-temperature, constant-pressure ensemble. It asks whether the structure survives heat, where it melts, and how its atoms move. The nuclei are classical, which overstates the heat capacity and the expansion of light or stiffly bound atoms near room temperature, and understates their motion. The potential has no explicit electrons. The runs last tens of picoseconds in small boxes, so surviving them shows that nothing happens quickly, and says nothing of slow decomposition.

### The box

Relaxed again in the learned potential, the cell has 48 atoms, with a = 6.133, b = 8.248 and c = 18.221 Å, α = 90.1°, β = 94.2° and γ = 109.7°. Its volume is 18.025 Å³ per atom, 0.7% less than in r²SCAN+rVV10. This is the smallest cell with its shortest edges, and all directions below refer to it.

| Atom | Element | x | y | z |
| --- | --- | --- | --- | --- |
| 1 | Si | 0.2572 | 0.5652 | 0.6239 |
| 2 | Si | 0.8334 | 0.9580 | 0.6256 |
| 3 | Si | 0.0707 | 0.7653 | 0.0446 |
| 4 | Si | 0.8034 | 0.6998 | 0.5465 |
| 5 | Si | 0.2189 | 0.8031 | 0.5390 |
| 6 | Si | 0.2449 | 0.0610 | 0.6166 |
| 7 | Si | 0.8406 | 0.4620 | 0.6277 |
| 8 | Si | 0.0548 | 0.2627 | 0.0402 |
| 9 | Si | 0.8020 | 0.2016 | 0.5456 |
| 10 | Si | 0.2174 | 0.3059 | 0.5388 |
| 11 | Cu | 0.2703 | 0.8175 | 0.4058 |
| 12 | Cu | 0.9215 | 0.7298 | 0.3089 |
| 13 | Cu | 0.6402 | 0.9091 | 0.4990 |
| 14 | Cu | 0.7095 | 0.6775 | 0.9735 |
| 15 | Cu | 0.8856 | 0.9692 | 0.0742 |
| 16 | Cu | 0.0138 | 0.7519 | 0.1684 |
| 17 | Cu | 0.4227 | 0.8572 | 0.6678 |
| 18 | Cu | 0.6865 | 0.6721 | 0.6798 |
| 19 | Cu | 0.3788 | 0.5942 | 0.4901 |
| 20 | Cu | 0.8020 | 0.9552 | 0.7590 |
| 21 | Cu | 0.2687 | 0.3169 | 0.4054 |
| 22 | Cu | 0.3334 | 0.0832 | 0.7474 |
| 23 | Cu | 0.9181 | 0.2294 | 0.3089 |
| 24 | Cu | 0.6396 | 0.4105 | 0.4990 |
| 25 | Cu | 0.8844 | 0.4698 | 0.0752 |
| 26 | Cu | 0.0125 | 0.2532 | 0.1664 |
| 27 | Cu | 0.4187 | 0.3541 | 0.6664 |
| 28 | Cu | 0.7011 | 0.1768 | 0.6778 |
| 29 | Cu | 0.3815 | 0.0955 | 0.4883 |
| 30 | Cu | 0.7743 | 0.4426 | 0.7610 |
| 31 | Ga | 0.3246 | 0.8252 | 0.2633 |
| 32 | Ga | 0.3196 | 0.3349 | 0.2628 |
| 33 | Sb | 0.1182 | 0.7607 | 0.7707 |
| 34 | Sb | 0.5074 | 0.6261 | 0.3494 |
| 35 | Sb | 0.8118 | 0.9520 | 0.2168 |
| 36 | Sb | 0.6251 | 0.6647 | 0.8308 |
| 37 | Sb | 0.9607 | 0.9901 | 0.4050 |
| 38 | Sb | 0.4886 | 0.8907 | 0.9920 |
| 39 | Sb | 0.1120 | 0.2946 | 0.7691 |
| 40 | Sb | 0.5002 | 0.1254 | 0.3451 |
| 41 | Sb | 0.8095 | 0.4522 | 0.2172 |
| 42 | Sb | 0.9603 | 0.4898 | 0.4050 |
| 43 | Sb | 0.6593 | 0.1659 | 0.8509 |
| 44 | Sb | 0.4890 | 0.3546 | 0.9930 |
| 45 | La | 0.0986 | 0.5237 | 0.9143 |
| 46 | La | 0.4226 | 0.6045 | 0.1311 |
| 47 | La | 0.0886 | 0.0218 | 0.9109 |
| 48 | La | 0.4201 | 0.1049 | 0.1364 |

It was repeated 3×2×1 times, which gives 288 atoms and a box 15.5 Å wide at its narrowest. The time step was 3 fs, set by the lightest atom.

### Heating until it flows

Three independent runs began at 100 K and were heated at 20 K/ps at zero pressure, with the cell free to change size and shape. The first run's table has every element. Each row is a mean over 2 ps. An element's order is the projection of its 20 strongest Bragg amplitudes on those of the crystal at rest, Re Σ F(hkl) F₀(hkl)* / Σ |F₀(hkl)|². Vibration lowers it gently, and melting takes it to 0. Its move is the mean squared shift, in Å², of its atoms' mean positions since two rows before. The order counts as lost from where its mean over the atoms stays under 0.25, which sliding layers or turning groups can bring about too. The box flows from where every element's move stays over 1.5 Å².

| T (K) | Enthalpy (meV/atom) | V (Å³/atom) | Si order | Cu order | Ga order | Sb order | La order | Mean order | Si move | Cu move | Ga move | Sb move | La move |
| --- | --- | --- | --- | --- | --- | --- | --- | --- | --- | --- | --- | --- | --- |
| 120 | 0.0 | 18.121 | 0.99 | 0.99 | 1.00 | 0.99 | 1.00 | 0.99 | 0.00 | 0.00 | 0.00 | 0.00 | 0.00 |
| 160 | 11.2 | 18.154 | 0.99 | 0.98 | 0.99 | 0.98 | 0.99 | 0.99 | 0.00 | 0.00 | 0.00 | 0.00 | 0.00 |
| 199 | 20.6 | 18.194 | 0.99 | 0.98 | 0.99 | 0.98 | 0.99 | 0.98 | 0.00 | 0.00 | 0.00 | 0.00 | 0.00 |
| 239 | 29.8 | 18.230 | 0.98 | 0.97 | 0.99 | 0.98 | 0.99 | 0.98 | 0.00 | 0.00 | 0.00 | 0.00 | 0.00 |
| 279 | 38.8 | 18.242 | 0.98 | 0.97 | 0.99 | 0.98 | 0.99 | 0.98 | 0.00 | 0.00 | 0.00 | 0.00 | 0.00 |
| 319 | 51.7 | 18.272 | 0.98 | 0.96 | 0.99 | 0.97 | 0.99 | 0.97 | 0.00 | 0.00 | 0.00 | 0.00 | 0.00 |
| 358 | 65.8 | 18.341 | 0.97 | 0.96 | 0.99 | 0.97 | 0.98 | 0.97 | 0.00 | 0.00 | 0.00 | 0.00 | 0.00 |
| 398 | 77.8 | 18.401 | 0.97 | 0.95 | 0.99 | 0.96 | 0.98 | 0.96 | 0.00 | 0.00 | 0.00 | 0.00 | 0.00 |
| 438 | 84.0 | 18.379 | 0.97 | 0.95 | 0.98 | 0.96 | 0.98 | 0.96 | 0.00 | 0.00 | 0.00 | 0.00 | 0.00 |
| 478 | 92.7 | 18.460 | 0.97 | 0.94 | 0.98 | 0.95 | 0.98 | 0.95 | 0.00 | 0.00 | 0.00 | 0.00 | 0.00 |
| 518 | 105.6 | 18.497 | 0.96 | 0.93 | 0.98 | 0.94 | 0.98 | 0.94 | 0.00 | 0.00 | 0.00 | 0.00 | 0.00 |
| 557 | 118.6 | 18.465 | 0.96 | 0.93 | 0.98 | 0.94 | 0.97 | 0.94 | 0.00 | 0.00 | 0.00 | 0.00 | 0.00 |
| 597 | 130.3 | 18.550 | 0.94 | 0.92 | 0.98 | 0.93 | 0.97 | 0.93 | 0.00 | 0.00 | 0.00 | 0.00 | 0.00 |
| 637 | 143.4 | 18.608 | 0.95 | 0.91 | 0.97 | 0.93 | 0.97 | 0.93 | 0.00 | 0.00 | 0.00 | 0.00 | 0.00 |
| 677 | 155.0 | 18.643 | 0.95 | 0.90 | 0.96 | 0.92 | 0.96 | 0.92 | 0.00 | 0.00 | 0.01 | 0.00 | 0.00 |
| 716 | 167.1 | 18.706 | 0.94 | 0.89 | 0.96 | 0.91 | 0.96 | 0.92 | 0.00 | 0.00 | 0.01 | 0.00 | 0.00 |
| 756 | 175.3 | 18.734 | 0.93 | 0.89 | 0.96 | 0.91 | 0.96 | 0.91 | 0.00 | 0.00 | 0.01 | 0.00 | 0.00 |
| 796 | 190.7 | 18.795 | 0.93 | 0.88 | 0.95 | 0.90 | 0.96 | 0.90 | 0.00 | 0.01 | 0.01 | 0.01 | 0.00 |
| 836 | 202.7 | 18.843 | 0.93 | 0.87 | 0.96 | 0.90 | 0.95 | 0.90 | 0.00 | 0.00 | 0.01 | 0.00 | 0.00 |
| 876 | 211.7 | 18.807 | 0.92 | 0.87 | 0.96 | 0.90 | 0.96 | 0.90 | 0.00 | 0.01 | 0.01 | 0.01 | 0.00 |
| 915 | 224.6 | 18.926 | 0.91 | 0.85 | 0.95 | 0.89 | 0.95 | 0.88 | 0.00 | 0.01 | 0.01 | 0.01 | 0.00 |
| 955 | 226.9 | 18.961 | 0.91 | 0.83 | 0.95 | 0.88 | 0.95 | 0.87 | 0.01 | 0.10 | 0.01 | 0.01 | 0.00 |
| 995 | 245.9 | 18.965 | 0.89 | 0.83 | 0.94 | 0.87 | 0.95 | 0.87 | 0.01 | 0.13 | 0.01 | 0.01 | 0.00 |
| 1035 | 261.0 | 19.064 | 0.89 | 0.83 | 0.94 | 0.85 | 0.94 | 0.86 | 0.01 | 0.07 | 0.02 | 0.02 | 0.01 |
| 1074 | 277.4 | 19.185 | 0.88 | 0.77 | 0.92 | 0.84 | 0.94 | 0.83 | 0.01 | 0.09 | 0.04 | 0.02 | 0.01 |
| 1114 | 308.7 | 19.215 | 0.85 | 0.74 | 0.89 | 0.83 | 0.93 | 0.81 | 0.02 | 0.34 | 0.13 | 0.05 | 0.02 |
| 1154 | 318.5 | 19.319 | 0.86 | 0.74 | 0.91 | 0.83 | 0.93 | 0.81 | 0.01 | 0.40 | 0.13 | 0.04 | 0.01 |
| 1194 | 342.2 | 19.393 | 0.79 | 0.67 | 0.84 | 0.80 | 0.92 | 0.76 | 0.04 | 0.30 | 0.26 | 0.08 | 0.02 |
| 1234 | 376.2 | 19.640 | 0.56 | 0.45 | 0.70 | 0.65 | 0.90 | 0.57 | 0.45 | 1.19 | 1.18 | 0.31 | 0.03 |
| 1273 | 435.0 | 20.119 | 0.27 | 0.25 | 0.62 | 0.47 | 0.86 | 0.38 | 3.88 | 4.87 | 1.82 | 1.04 | 0.06 |
| 1313 | 456.6 | 20.198 | 0.20 | 0.18 | 0.45 | 0.39 | 0.82 | 0.30 | 9.44 | 8.37 | 4.42 | 2.90 | 0.11 |
| 1353 | 476.6 | 20.358 | 0.15 | 0.13 | 0.26 | 0.32 | 0.80 | 0.24 | 10.47 | 8.72 | 8.59 | 4.73 | 0.15 |
| 1393 | 504.0 | 20.479 | 0.15 | 0.10 | 0.18 | 0.29 | 0.69 | 0.21 | 10.52 | 8.86 | 8.45 | 3.94 | 0.63 |
| 1433 | 522.8 | 20.514 | 0.07 | 0.01 | 0.17 | 0.15 | 0.45 | 0.10 | 12.14 | 12.12 | 12.95 | 4.86 | 1.43 |
| 1472 | 548.7 | 20.615 | 0.03 | 0.01 | 0.09 | 0.02 | 0.19 | 0.03 | 12.70 | 13.29 | 13.34 | 6.83 | 2.83 |
| 1512 | 558.5 | 20.860 | 0.01 | 0.01 | -0.02 | 0.01 | 0.08 | 0.01 | 13.88 | 13.95 | 9.55 | 7.65 | 4.21 |
| 1552 | 574.9 | 20.946 | 0.03 | 0.01 | -0.03 | 0.01 | 0.04 | 0.02 | 12.70 | 16.98 | 16.32 | 7.77 | 3.43 |
| 1592 | 589.7 | 21.020 | 0.04 | 0.01 | 0.02 | 0.00 | 0.05 | 0.02 | 14.00 | 19.90 | 13.06 | 10.34 | 4.54 |
| 1631 | 590.0 | 20.995 | 0.03 | 0.01 | 0.04 | 0.03 | 0.00 | 0.02 | 17.51 | 21.45 | 16.98 | 9.31 | 6.91 |

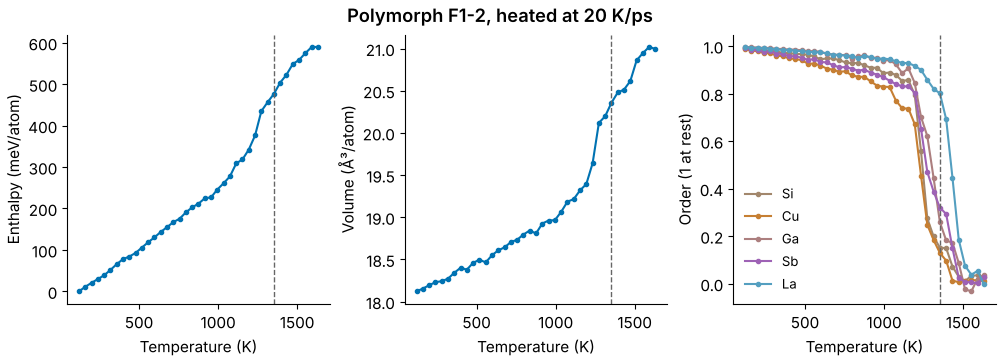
The enthalpy (from the first point), volume and each element's order as polymorph F1-2 is heated at 20 K/ps in the learned potential. The dashed line, at 1353 K, is where the order's mean over the atoms falls under 0.25 for good.

Heated at 20 K/ps, the crystal lost its order at about 1353 K, and all its atoms flowed from about 1472 K. A perfect crystal with no surface superheats at this rate, so it would melt below where it flowed.

Another run, with the order's mean over the atoms, and the least move among the elements:

| T (K) | Enthalpy (meV/atom) | V (Å³/atom) | Mean order | Move |
| --- | --- | --- | --- | --- |
| 120 | 0.0 | 18.110 | 0.99 | 0.00 |
| 160 | 9.0 | 18.164 | 0.99 | 0.00 |
| 199 | 19.1 | 18.187 | 0.98 | 0.00 |
| 239 | 30.7 | 18.237 | 0.98 | 0.00 |
| 279 | 41.5 | 18.235 | 0.97 | 0.00 |
| 319 | 53.8 | 18.309 | 0.97 | 0.00 |
| 358 | 64.5 | 18.308 | 0.97 | 0.00 |
| 398 | 77.0 | 18.392 | 0.96 | 0.00 |
| 438 | 88.0 | 18.457 | 0.95 | 0.00 |
| 478 | 97.9 | 18.448 | 0.95 | 0.00 |
| 518 | 109.7 | 18.470 | 0.94 | 0.00 |
| 557 | 120.7 | 18.520 | 0.94 | 0.00 |
| 597 | 131.6 | 18.603 | 0.94 | 0.00 |
| 637 | 139.8 | 18.671 | 0.93 | 0.00 |
| 677 | 152.8 | 18.675 | 0.92 | 0.00 |
| 716 | 173.3 | 18.706 | 0.91 | 0.00 |
| 756 | 169.0 | 18.684 | 0.91 | 0.00 |
| 796 | 184.7 | 18.746 | 0.90 | 0.00 |
| 836 | 201.1 | 18.893 | 0.90 | 0.00 |
| 876 | 221.8 | 18.910 | 0.88 | 0.00 |
| 915 | 233.4 | 19.004 | 0.87 | 0.01 |
| 955 | 241.2 | 19.110 | 0.87 | 0.01 |
| 995 | 253.0 | 19.010 | 0.86 | 0.01 |
| 1035 | 264.5 | 19.056 | 0.85 | 0.01 |
| 1074 | 265.5 | 19.074 | 0.86 | 0.01 |
| 1114 | 286.8 | 19.259 | 0.83 | 0.01 |
| 1154 | 314.2 | 19.333 | 0.77 | 0.01 |
| 1194 | 360.2 | 19.696 | 0.63 | 0.02 |
| 1234 | 396.8 | 19.962 | 0.48 | 0.03 |
| 1273 | 437.8 | 20.081 | 0.34 | 0.24 |
| 1313 | 453.3 | 20.293 | 0.32 | 0.98 |
| 1353 | 461.9 | 20.309 | 0.29 | 0.70 |
| 1393 | 485.8 | 20.373 | 0.25 | 0.46 |
| 1433 | 526.5 | 20.670 | 0.14 | 1.35 |
| 1472 | 543.4 | 20.755 | 0.07 | 3.00 |
| 1512 | 543.0 | 20.659 | 0.03 | 4.65 |
| 1552 | 574.7 | 20.936 | 0.02 | 7.28 |
| 1592 | 587.4 | 20.957 | 0.00 | 8.09 |
| 1631 | 592.2 | 20.932 | 0.01 | 7.82 |

Another run, with the order's mean over the atoms, and the least move among the elements:

| T (K) | Enthalpy (meV/atom) | V (Å³/atom) | Mean order | Move |
| --- | --- | --- | --- | --- |
| 120 | 0.0 | 18.127 | 0.99 | 0.00 |
| 160 | 8.6 | 18.146 | 0.99 | 0.00 |
| 199 | 18.6 | 18.183 | 0.98 | 0.00 |
| 239 | 30.4 | 18.278 | 0.98 | 0.00 |
| 279 | 42.8 | 18.290 | 0.97 | 0.00 |
| 319 | 50.0 | 18.287 | 0.97 | 0.00 |
| 358 | 64.4 | 18.322 | 0.96 | 0.00 |
| 398 | 70.7 | 18.373 | 0.96 | 0.00 |
| 438 | 80.8 | 18.366 | 0.96 | 0.00 |
| 478 | 93.1 | 18.428 | 0.95 | 0.00 |
| 518 | 107.9 | 18.466 | 0.94 | 0.00 |
| 557 | 116.5 | 18.512 | 0.94 | 0.00 |
| 597 | 127.2 | 18.600 | 0.94 | 0.00 |
| 637 | 137.6 | 18.640 | 0.94 | 0.00 |
| 677 | 150.0 | 18.628 | 0.93 | 0.00 |
| 716 | 158.3 | 18.727 | 0.92 | 0.00 |
| 756 | 167.9 | 18.664 | 0.92 | 0.00 |
| 796 | 177.8 | 18.841 | 0.91 | 0.00 |
| 836 | 201.6 | 18.865 | 0.90 | 0.00 |
| 876 | 203.6 | 18.848 | 0.89 | 0.00 |
| 915 | 220.4 | 18.907 | 0.89 | 0.00 |
| 955 | 238.2 | 18.883 | 0.88 | 0.00 |
| 995 | 249.9 | 19.018 | 0.86 | 0.01 |
| 1035 | 267.0 | 19.151 | 0.84 | 0.01 |
| 1074 | 282.4 | 19.246 | 0.84 | 0.01 |
| 1114 | 305.5 | 19.354 | 0.80 | 0.01 |
| 1154 | 308.6 | 19.343 | 0.78 | 0.02 |
| 1194 | 334.5 | 19.428 | 0.74 | 0.01 |
| 1234 | 395.1 | 19.792 | 0.53 | 0.04 |
| 1273 | 438.1 | 19.977 | 0.40 | 0.04 |
| 1313 | 457.9 | 20.164 | 0.31 | 0.31 |
| 1353 | 492.3 | 20.310 | 0.23 | 0.42 |
| 1393 | 520.6 | 20.620 | 0.17 | 0.72 |
| 1433 | 513.5 | 20.418 | 0.12 | 2.28 |
| 1472 | 550.5 | 20.690 | 0.07 | 2.96 |
| 1512 | 560.2 | 20.892 | 0.03 | 3.78 |
| 1552 | 575.0 | 20.979 | 0.01 | 4.35 |
| 1592 | 585.3 | 21.011 | 0.01 | 4.01 |
| 1631 | 589.5 | 20.854 | 0.00 | 4.39 |
| 1671 | 605.5 | 21.209 | 0.01 | 6.41 |

Read in the same way, the runs give:

| Run | Order lost (K) | Flows (K) |
| --- | --- | --- |
| 1 | 1353 | 1472 |
| 2 | 1433 | 1472 |
| 3 | 1353 | 1433 |

Over 3 independent heating runs the order was lost at 1379 ± 27 K. That error is the runs' scatter, and leaves out the potential's own. It is the standard error of the mean, or half the step between rows if that is larger.

### The crystal beside its own melt

A second copy of the box was melted, and cooled to 1030 K. That melt and the crystal were each followed there for 8 ps at zero pressure. The enthalpy is from the crystal at rest. Errors are from five blocks, and are doubled, since blocks so short are correlated.

|  | Enthalpy (meV/atom) | V (Å³/atom) |
| --- | --- | --- |
| Crystal | 297.3 ± 5.7 | 19.136 ± 0.052 |
| Melt | 417.1 ± 7.5 | 19.905 ± 0.024 |

So the heat of melting at that temperature is 417.1 − 297.3 = 120 ± 9 meV per atom, and the volume changes by 19.905/19.136 − 1 = 4%. A melt that is thick at that temperature may not have had time to settle, which those errors leave out.

A surface takes away the barrier to melting, so such a melt was stacked on a slab of the crystal 37.2 Å thick, cut across the c axis where that leaves the least dipole. That gave 864 atoms, 57.6 Å long, with two interfaces of 296 Å². Copies settled for 4 ps at each temperature and then ran for 40 ps at zero pressure. Melting takes up heat and freezing gives it out, so the enthalpy shows which side grows. The table has it in meV per atom, from the mean of each run's first three values.

| Time (ps) | 820 K | 930 K | 1030 K | 1130 K | 1240 K | 1340 K |
| --- | --- | --- | --- | --- | --- | --- |
| 1 | -4.2 | 2.5 | -2.0 | 0.1 | -4.7 | -6.7 |
| 3 | 1.9 | -2.4 | -6.1 | 1.8 | -2.0 | -0.6 |
| 5 | 2.2 | -0.1 | 8.2 | -1.9 | 6.6 | 7.3 |
| 7 | -2.0 | 2.3 | 4.2 | -4.2 | 20.8 | 7.4 |
| 9 | 0.6 | 1.8 | 9.5 | -2.2 | 35.7 | 11.3 |
| 11 | 2.4 | 6.7 | 1.0 | -1.7 | 27.8 | 15.2 |
| 13 | -0.6 | 12.8 | -1.2 | 0.4 | 28.4 | 20.8 |
| 15 | 2.7 | 11.9 | 1.3 | 7.1 | 26.3 | 29.5 |
| 17 | 6.0 | 7.5 | 6.3 | 21.4 | 37.4 | 19.0 |
| 19 | 0.8 | 6.0 | 11.9 | 29.8 | 22.1 | 13.7 |
| 21 | -0.1 | 9.6 | -2.2 | 33.3 | 28.0 | 13.9 |
| 23 | -4.0 | 7.8 | 2.8 | 23.4 | 25.8 | 22.5 |
| 25 | 0.8 | 6.2 | 5.6 | 26.8 | 26.5 | 21.2 |
| 27 | -0.8 | 11.6 | 6.5 | 34.1 | 33.1 | 15.6 |
| 29 | 4.0 | 17.7 | 2.1 | 45.8 | 36.9 | 9.0 |
| 31 | 2.5 | 13.6 | 8.9 | 52.1 | 38.2 | 10.0 |
| 33 | -0.6 | 11.6 | 10.7 | 41.6 | 42.8 | 18.2 |
| 35 | -0.6 | 10.2 | 15.0 | 36.3 | 35.6 | 18.9 |
| 37 | -2.7 | 15.7 | 9.3 | 48.7 | 43.2 | 23.3 |
| 39 | -3.3 | 17.6 | 11.4 | 42.2 | 37.7 | 27.9 |

The mean of the last three values, over the heat of melting of 120 meV per atom, is the run's rise, which is about the share of the box that melted between those times. It misses what melted sooner, so it can be small in a hot run whose slab has gone. Its error is from the scatter between successive values, taken 1.6 times since they are correlated. The table also gives the share of each element's atoms in the slab that ended within 1.5 Å of where they began, and the share of the melt's atoms within 0.7 Å of the crystal's lattice, carried on beyond its faces, at the start and at the end. A run melts if its rise is over 6% and over twice its error. If instead no element kept 30% of its places, its slab counts as gone, by melting while it settled, provided that a colder run melted. Otherwise it has only left its places, as sliding would do too. It grows if half the melt ends on the lattice, or if the enthalpy fell by 6% and the share on the lattice rose by 10 points, since a cold melt also gives out heat by relaxing.

| T (K) | Rise (%) | Si kept (%) | Cu kept (%) | Ga kept (%) | Sb kept (%) | La kept (%) | Melt on the lattice (%) | Verdict |
| --- | --- | --- | --- | --- | --- | --- | --- | --- |
| 820 | -2 ± 3 | 100 | 90 | 67 | 84 | 100 | 4 to 6 | steady |
| 930 | 12 ± 3 | 60 | 60 | 67 | 81 | 100 | 2 to 2 | melts |
| 1030 | 10 ± 5 | 59 | 51 | 50 | 78 | 100 | 3 to 3 | melts |
| 1130 | 35 ± 5 | 12 | 12 | 4 | 31 | 77 | 2 to 2 | melts |
| 1240 | 32 ± 6 | 1 | 4 | 0 | 8 | 42 | 2 to 0 | melts |
| 1340 | 20 ± 4 | 1 | 1 | 0 | 2 | 6 | 1 to 2 | melts |

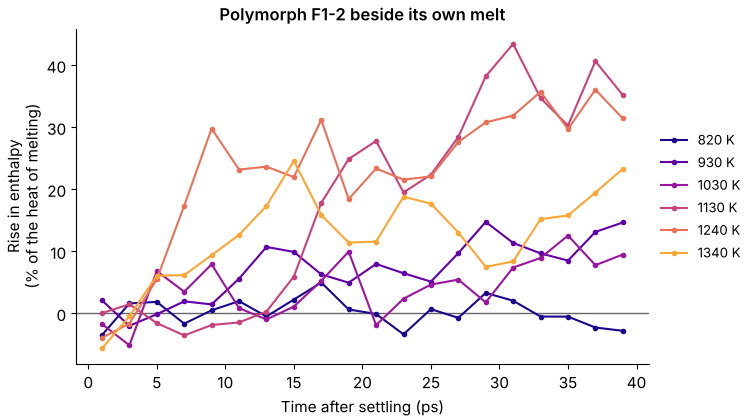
The enthalpy of a box of polymorph F1-2 and its melt against time, at 6 temperatures, from each run's start and as a share of the heat of melting. A rising line is melting, and a falling one is growth or a relaxing melt. A level line is a slab that neither melts nor grows, or one that has already gone.

Beside its own melt it melted from 930 K, and at 820 K did not clearly melt in 40 ps. It was never seen to grow, so the melting point may be well below 930 K, and below runs in which the slab stood. A complex crystal grows far more slowly than it melts, and a slab this thin can melt a little below the bulk. This is melting to a liquid of the same composition, and a real sample may first split into other compounds, which takes longer than any of these runs.

### Runs at fixed temperatures

Independent runs began from the crystal at rest. Each settled for 10 ps and was measured for 20 ps at zero pressure, and then ran for 20 ps in its mean cell with a weak thermostat, so that the vibrations are undisturbed. The temperatures were chosen from the runs above. The enthalpy is measured from the crystal at rest, and errors are from five blocks.

| T set (K) | T found (K) | Enthalpy (meV/atom) | V (Å³/atom) | a (Å) | b (Å) | c (Å) | α (°) | β (°) | γ (°) |
| --- | --- | --- | --- | --- | --- | --- | --- | --- | --- |
| 300 | 302 | 79.6 ± 1.0 | 18.281 ± 0.003 | 6.155 ± 0.005 | 8.285 ± 0.002 | 18.332 ± 0.012 | 90.04 ± 0.06 | 94.16 ± 0.06 | 109.68 ± 0.05 |
| 450 | 441 | 118.2 ± 1.4 | 18.431 ± 0.014 | 6.155 ± 0.007 | 8.324 ± 0.011 | 18.412 ± 0.005 | 89.94 ± 0.12 | 94.13 ± 0.06 | 109.83 ± 0.04 |
| 575 | 576 | 155.0 ± 0.9 | 18.524 ± 0.010 | 6.170 ± 0.003 | 8.349 ± 0.004 | 18.410 ± 0.014 | 89.98 ± 0.09 | 94.12 ± 0.05 | 109.87 ± 0.05 |
| 700 | 706 | 193.0 ± 2.4 | 18.706 ± 0.015 | 6.188 ± 0.006 | 8.361 ± 0.009 | 18.490 ± 0.017 | 89.97 ± 0.11 | 94.09 ± 0.13 | 109.71 ± 0.09 |
| 850 | 833 | 232.9 ± 1.5 | 18.865 ± 0.014 | 6.184 ± 0.007 | 8.402 ± 0.012 | 18.584 ± 0.027 | 90.10 ± 0.10 | 94.07 ± 0.12 | 109.83 ± 0.08 |

A run that is still changing shows a drift. These are successive tenths of each measured stretch, as the enthalpy in meV per atom and V in Å³ per atom.

| Tenth | 300 K | 450 K | 575 K | 700 K | 850 K |
| --- | --- | --- | --- | --- | --- |
| 1 | 80.2, 18.290 | 115.3, 18.440 | 152.1, 18.538 | 193.7, 18.705 | 229.8, 18.885 |
| 2 | 79.6, 18.283 | 119.0, 18.429 | 155.2, 18.535 | 190.9, 18.669 | 229.1, 18.889 |
| 3 | 77.3, 18.286 | 120.2, 18.435 | 154.3, 18.533 | 192.8, 18.736 | 234.3, 18.842 |
| 4 | 76.1, 18.254 | 116.9, 18.403 | 159.6, 18.579 | 189.7, 18.684 | 228.7, 18.890 |
| 5 | 79.4, 18.278 | 125.5, 18.519 | 154.4, 18.496 | 188.5, 18.728 | 235.4, 18.879 |
| 6 | 77.3, 18.292 | 119.8, 18.443 | 152.1, 18.502 | 186.2, 18.628 | 240.2, 18.906 |
| 7 | 81.6, 18.281 | 120.0, 18.433 | 154.0, 18.503 | 198.6, 18.726 | 234.5, 18.835 |
| 8 | 83.0, 18.285 | 116.9, 18.415 | 153.2, 18.507 | 186.4, 18.660 | 227.6, 18.787 |
| 9 | 79.7, 18.276 | 114.8, 18.426 | 156.8, 18.531 | 197.4, 18.716 | 232.1, 18.877 |
| 10 | 81.4, 18.286 | 113.0, 18.370 | 158.6, 18.511 | 206.2, 18.804 | 237.2, 18.857 |

Straight lines were put through the runs at 300, 450, 575, 700 and 850 K. They take the two coldest runs, and further ones for as long as the framework stands, no element diffuses and the relaxed frame stays within 3 meV per atom of the coldest's (below). A line's slope is Σ (T − T̄) y / Σ (T − T̄)², where T is the temperature found and Σ (T − T̄)² = 176153 K². With y = ln V, the volume's expansion is 10.288/176153 = 58 ± 4 × 10⁻⁶/K. The same for a, b and c gives 11 ± 3, 24 ± 3 and 24 ± 4 × 10⁻⁶/K. With y the enthalpy in meV, the heat capacity is 50628/176153 = 0.2874 meV/K per atom, or 3.34 ± 0.05 k. The errors are from the blocks' errors, or from the points' scatter about the line where that is larger. These are means over that range with classical nuclei, and a classical harmonic crystal has exactly 3 k.

### Whether it survives

The last frame of each run was relaxed at 0 K, cell and all. A crystal that only vibrated returns to its starting energy, one that gathered defects ends above it, and an end below it is a lower structure or distortion that this box can hold. The framework counts as standing if the order's mean over the atoms is over 0.2 and some element's is over 0.3.

| T (K) | Si order | Cu order | Ga order | Sb order | La order | Mean order | Relaxed energy (meV/atom) | Relaxed V (Å³/atom) | Atoms off their sites |
| --- | --- | --- | --- | --- | --- | --- | --- | --- | --- |
| 300 | 0.98 | 0.96 | 0.99 | 0.97 | 0.99 | 0.97 | 0.0 | 18.025 | 0 |
| 450 | 0.96 | 0.94 | 0.98 | 0.95 | 0.98 | 0.95 | 0.0 | 18.024 | 0 |
| 575 | 0.95 | 0.92 | 0.98 | 0.94 | 0.97 | 0.94 | 0.0 | 18.025 | 0 |
| 700 | 0.94 | 0.89 | 0.97 | 0.92 | 0.97 | 0.92 | 0.0 | 18.025 | 0 |
| 850 | 0.92 | 0.86 | 0.95 | 0.90 | 0.96 | 0.90 | 1.7 | 18.035 | 1 Cu |

The framework stood for 50 ps at 300, 450, 575, 700 and 850 K. Relaxed at 0 K, the last frame from 300, 450, 575 and 700 K returned to the starting structure. That from 850 K ended 1.7 meV per atom above the starting structure, with 1 atom more than 0.7 Å from any starting site of its element. No element's own diffusion was resolved while the framework stood.

### Thermal motion

The atoms' paths were followed over the last 40 ps of each run.

The mean squared displacement of Si, in Å²:

| Time (ps) | 300 K | 450 K | 575 K | 700 K | 850 K |
| --- | --- | --- | --- | --- | --- |
| 0.05 | 0.039 | 0.058 | 0.080 | 0.098 | 0.114 |
| 0.10 | 0.047 | 0.073 | 0.101 | 0.132 | 0.161 |
| 0.15 | 0.051 | 0.079 | 0.110 | 0.146 | 0.180 |
| 0.26 | 0.047 | 0.073 | 0.102 | 0.137 | 0.169 |
| 0.46 | 0.043 | 0.065 | 0.091 | 0.126 | 0.161 |
| 0.77 | 0.041 | 0.065 | 0.093 | 0.122 | 0.156 |
| 1.33 | 0.044 | 0.068 | 0.095 | 0.129 | 0.162 |
| 2.29 | 0.044 | 0.069 | 0.096 | 0.128 | 0.161 |
| 3.98 | 0.044 | 0.067 | 0.096 | 0.127 | 0.161 |
| 6.02 | 0.043 | 0.067 | 0.093 | 0.131 | 0.162 |
| 8.01 | 0.043 | 0.066 | 0.094 | 0.132 | 0.155 |
| 10.00 | 0.044 | 0.065 | 0.096 | 0.123 | 0.158 |
| 11.98 | 0.043 | 0.067 | 0.096 | 0.130 | 0.160 |
| 13.97 | 0.043 | 0.067 | 0.096 | 0.123 | 0.169 |
| 16.01 | 0.043 | 0.065 | 0.090 | 0.131 | 0.157 |

The mean squared displacement of Cu, in Å²:

| Time (ps) | 300 K | 450 K | 575 K | 700 K | 850 K |
| --- | --- | --- | --- | --- | --- |
| 0.05 | 0.026 | 0.038 | 0.050 | 0.062 | 0.072 |
| 0.10 | 0.065 | 0.097 | 0.128 | 0.162 | 0.190 |
| 0.15 | 0.078 | 0.119 | 0.160 | 0.211 | 0.254 |
| 0.26 | 0.070 | 0.112 | 0.152 | 0.212 | 0.267 |
| 0.46 | 0.060 | 0.095 | 0.129 | 0.186 | 0.241 |
| 0.77 | 0.055 | 0.088 | 0.122 | 0.166 | 0.218 |
| 1.33 | 0.060 | 0.095 | 0.131 | 0.185 | 0.241 |
| 2.29 | 0.059 | 0.093 | 0.128 | 0.180 | 0.246 |
| 3.98 | 0.062 | 0.093 | 0.125 | 0.186 | 0.249 |
| 6.02 | 0.060 | 0.090 | 0.126 | 0.187 | 0.260 |
| 8.01 | 0.060 | 0.093 | 0.123 | 0.191 | 0.268 |
| 10.00 | 0.059 | 0.094 | 0.129 | 0.191 | 0.267 |
| 11.98 | 0.059 | 0.092 | 0.127 | 0.194 | 0.273 |
| 13.97 | 0.060 | 0.095 | 0.128 | 0.178 | 0.284 |
| 16.01 | 0.060 | 0.092 | 0.125 | 0.185 | 0.264 |

The mean squared displacement of Ga, in Å²:

| Time (ps) | 300 K | 450 K | 575 K | 700 K | 850 K |
| --- | --- | --- | --- | --- | --- |
| 0.05 | 0.023 | 0.035 | 0.045 | 0.056 | 0.065 |
| 0.10 | 0.058 | 0.087 | 0.113 | 0.146 | 0.172 |
| 0.15 | 0.073 | 0.112 | 0.148 | 0.196 | 0.238 |
| 0.26 | 0.087 | 0.138 | 0.178 | 0.248 | 0.312 |
| 0.46 | 0.071 | 0.118 | 0.155 | 0.230 | 0.321 |
| 0.77 | 0.051 | 0.080 | 0.112 | 0.164 | 0.241 |
| 1.33 | 0.066 | 0.112 | 0.149 | 0.216 | 0.290 |
| 2.29 | 0.065 | 0.103 | 0.139 | 0.209 | 0.283 |
| 3.98 | 0.070 | 0.104 | 0.134 | 0.205 | 0.278 |
| 6.02 | 0.064 | 0.105 | 0.137 | 0.203 | 0.265 |
| 8.01 | 0.071 | 0.106 | 0.137 | 0.198 | 0.302 |
| 10.00 | 0.066 | 0.105 | 0.146 | 0.205 | 0.278 |
| 11.98 | 0.061 | 0.100 | 0.145 | 0.213 | 0.271 |
| 13.97 | 0.066 | 0.102 | 0.145 | 0.196 | 0.258 |
| 16.01 | 0.059 | 0.094 | 0.131 | 0.190 | 0.277 |

The mean squared displacement of Sb, in Å²:

| Time (ps) | 300 K | 450 K | 575 K | 700 K | 850 K |
| --- | --- | --- | --- | --- | --- |
| 0.05 | 0.015 | 0.021 | 0.028 | 0.035 | 0.041 |
| 0.10 | 0.044 | 0.065 | 0.085 | 0.107 | 0.125 |
| 0.15 | 0.067 | 0.100 | 0.131 | 0.170 | 0.201 |
| 0.26 | 0.083 | 0.128 | 0.168 | 0.226 | 0.273 |
| 0.46 | 0.057 | 0.091 | 0.118 | 0.174 | 0.223 |
| 0.77 | 0.049 | 0.078 | 0.107 | 0.145 | 0.189 |
| 1.33 | 0.058 | 0.093 | 0.124 | 0.173 | 0.215 |
| 2.29 | 0.057 | 0.088 | 0.119 | 0.161 | 0.210 |
| 3.98 | 0.060 | 0.089 | 0.117 | 0.165 | 0.206 |
| 6.02 | 0.056 | 0.086 | 0.115 | 0.162 | 0.207 |
| 8.01 | 0.056 | 0.088 | 0.118 | 0.164 | 0.217 |
| 10.00 | 0.056 | 0.089 | 0.119 | 0.167 | 0.217 |
| 11.98 | 0.055 | 0.085 | 0.121 | 0.165 | 0.204 |
| 13.97 | 0.057 | 0.087 | 0.121 | 0.161 | 0.215 |
| 16.01 | 0.054 | 0.086 | 0.119 | 0.172 | 0.205 |

The mean squared displacement of La, in Å²:

| Time (ps) | 300 K | 450 K | 575 K | 700 K | 850 K |
| --- | --- | --- | --- | --- | --- |
| 0.05 | 0.013 | 0.019 | 0.025 | 0.030 | 0.036 |
| 0.10 | 0.040 | 0.058 | 0.076 | 0.094 | 0.113 |
| 0.15 | 0.059 | 0.086 | 0.115 | 0.142 | 0.174 |
| 0.26 | 0.054 | 0.083 | 0.111 | 0.143 | 0.180 |
| 0.46 | 0.050 | 0.076 | 0.098 | 0.132 | 0.163 |
| 0.77 | 0.039 | 0.059 | 0.082 | 0.103 | 0.134 |
| 1.33 | 0.045 | 0.069 | 0.093 | 0.121 | 0.149 |
| 2.29 | 0.043 | 0.065 | 0.087 | 0.112 | 0.143 |
| 3.98 | 0.045 | 0.067 | 0.085 | 0.112 | 0.142 |
| 6.02 | 0.041 | 0.067 | 0.088 | 0.113 | 0.143 |
| 8.01 | 0.045 | 0.068 | 0.088 | 0.117 | 0.147 |
| 10.00 | 0.046 | 0.063 | 0.088 | 0.119 | 0.139 |
| 11.98 | 0.042 | 0.065 | 0.096 | 0.111 | 0.137 |
| 13.97 | 0.043 | 0.065 | 0.086 | 0.120 | 0.154 |
| 16.01 | 0.041 | 0.062 | 0.088 | 0.115 | 0.150 |

U is the variance of an atom's position along one direction, for the atoms that kept to one site, with their mean position over each picosecond within 1 Å of it, and B = 8π²U is the thermal factor that diffraction would measure. Their errors are from the scatter among copies of one site, and from how far the run was off its temperature, and are doubled, since the copies don't move independently. The counts and the furthest move compare an atom's mean position in the last picosecond with that in the first, so they leave out vibration and fast turning. D is a sixth of the slope of the mean squared displacement, between a tenth and four tenths of the run. It is resolved if it's over three times its error, from resampling the atoms, and ten atoms went beyond 2 Å, or if it's over twice its error and five went beyond 6 Å. The element then diffuses if two went beyond 6 Å, and otherwise D is an upper limit. Short of that, it changes place if any atom went beyond 2 Å, and strays if over a quarter of its atoms didn't keep to one site. Otherwise it vibrates, off its site if half its atoms ended over 0.5 Å from any.

| T (K) | Element | Atoms | Kept one site | Median from a site (Å) | U (Å²) | B (Å²) | Over 2 Å | Over 6 Å | Furthest (Å) | D (cm²/s) | Verdict |
| --- | --- | --- | --- | --- | --- | --- | --- | --- | --- | --- | --- |
| 300 | Si | 60 | 60 | 0.02 | 0.0072 ± 0.0001 | 0.57 ± 0.01 | 0 | 0 | 0.1 | not resolved | vibrates |
| 300 | Cu | 120 | 120 | 0.02 | 0.0098 ± 0.0002 | 0.77 ± 0.01 | 0 | 0 | 0.1 | not resolved | vibrates |
| 300 | Ga | 12 | 12 | 0.03 | 0.0110 ± 0.0005 | 0.87 ± 0.04 | 0 | 0 | 0.1 | not resolved | vibrates |
| 300 | Sb | 72 | 72 | 0.03 | 0.0094 ± 0.0002 | 0.74 ± 0.02 | 0 | 0 | 0.1 | not resolved | vibrates |
| 300 | La | 24 | 24 | 0.02 | 0.0072 ± 0.0002 | 0.57 ± 0.02 | 0 | 0 | 0.1 | not resolved | vibrates |
| 450 | Si | 60 | 60 | 0.02 | 0.0112 ± 0.0004 | 0.88 ± 0.03 | 0 | 0 | 0.1 | not resolved | vibrates |
| 450 | Cu | 120 | 120 | 0.03 | 0.0154 ± 0.0006 | 1.22 ± 0.05 | 0 | 0 | 0.1 | not resolved | vibrates |
| 450 | Ga | 12 | 12 | 0.02 | 0.0177 ± 0.0011 | 1.40 ± 0.08 | 0 | 0 | 0.1 | not resolved | vibrates |
| 450 | Sb | 72 | 72 | 0.03 | 0.0147 ± 0.0006 | 1.16 ± 0.05 | 0 | 0 | 0.1 | not resolved | vibrates |
| 450 | La | 24 | 24 | 0.03 | 0.0109 ± 0.0005 | 0.86 ± 0.04 | 0 | 0 | 0.1 | not resolved | vibrates |
| 575 | Si | 60 | 60 | 0.03 | 0.0157 ± 0.0002 | 1.24 ± 0.02 | 0 | 0 | 0.1 | not resolved | vibrates |
| 575 | Cu | 120 | 120 | 0.04 | 0.0211 ± 0.0003 | 1.66 ± 0.02 | 0 | 0 | 0.2 | not resolved | vibrates |
| 575 | Ga | 12 | 12 | 0.05 | 0.0233 ± 0.0009 | 1.84 ± 0.07 | 0 | 0 | 0.2 | not resolved | vibrates |
| 575 | Sb | 72 | 72 | 0.05 | 0.0195 ± 0.0004 | 1.54 ± 0.03 | 0 | 0 | 0.1 | not resolved | vibrates |
| 575 | La | 24 | 24 | 0.04 | 0.0145 ± 0.0004 | 1.14 ± 0.03 | 0 | 0 | 0.1 | not resolved | vibrates |
| 700 | Si | 60 | 60 | 0.03 | 0.0212 ± 0.0004 | 1.67 ± 0.03 | 0 | 0 | 0.1 | not resolved | vibrates |
| 700 | Cu | 120 | 119 | 0.05 | 0.0291 ± 0.0006 | 2.30 ± 0.04 | 0 | 0 | 0.2 | not resolved | vibrates |
| 700 | Ga | 12 | 12 | 0.07 | 0.0334 ± 0.0021 | 2.64 ± 0.17 | 0 | 0 | 0.2 | not resolved | vibrates |
| 700 | Sb | 72 | 72 | 0.06 | 0.0271 ± 0.0006 | 2.14 ± 0.05 | 0 | 0 | 0.2 | not resolved | vibrates |
| 700 | La | 24 | 24 | 0.04 | 0.0189 ± 0.0006 | 1.49 ± 0.04 | 0 | 0 | 0.2 | not resolved | vibrates |
| 850 | Si | 60 | 60 | 0.05 | 0.0266 ± 0.0011 | 2.10 ± 0.09 | 0 | 0 | 0.1 | not resolved | vibrates |
| 850 | Cu | 120 | 118 | 0.07 | 0.0373 ± 0.0017 | 2.95 ± 0.13 | 1 | 0 | 4.0 | not resolved | changes place |
| 850 | Ga | 12 | 12 | 0.09 | 0.0465 ± 0.0043 | 3.67 ± 0.34 | 0 | 0 | 0.6 | not resolved | vibrates |
| 850 | Sb | 72 | 72 | 0.08 | 0.0344 ± 0.0016 | 2.72 ± 0.13 | 0 | 0 | 0.4 | not resolved | vibrates |
| 850 | La | 24 | 24 | 0.04 | 0.0239 ± 0.0011 | 1.89 ± 0.09 | 0 | 0 | 0.1 | not resolved | vibrates |

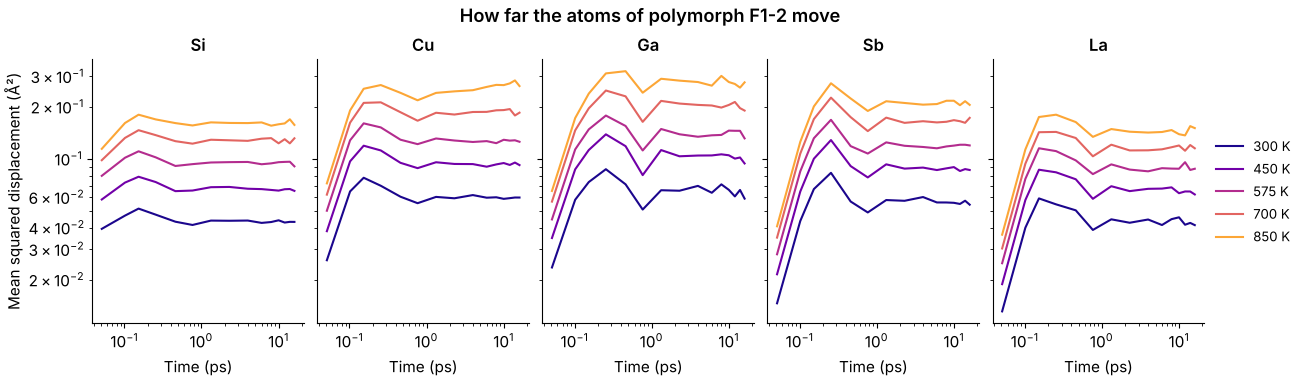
Each element's mean squared displacement against time in polymorph F1-2, with no defects put in. A level line is bounded motion, such as vibration or a group's turning, and one that keeps rising is hopping, diffusion or the sliding of layers or chains.

### Radial distributions

g(r) is the density of one element's atoms at a distance r from another's, over their mean density. It was gathered in the mean cell in steps of 0.05 Å, and is printed in steps of 0.1 Å from the first that isn't empty.

At 300 K:

| r (Å) | Si–Si | Si–Cu | Si–Ga | Si–Sb | Si–La | Cu–Cu | Cu–Ga | Cu–Sb | Cu–La | Ga–Ga | Ga–Sb | Ga–La | Sb–Sb | Sb–La | La–La |
| --- | --- | --- | --- | --- | --- | --- | --- | --- | --- | --- | --- | --- | --- | --- | --- |
| 2.15 | 0 | 0.06 | 0 | 0 | 0 | 0 | 0.01 | 0 | 0 | 0 | 0 | 0 | 0 | 0 | 0 |
| 2.25 | 0.28 | 1.19 | 0 | 0 | 0 | 0 | 0.31 | 0 | 0 | 0 | 0 | 0 | 0 | 0 | 0 |
| 2.35 | 4.53 | 5.80 | 0 | 0 | 0 | 0.17 | 2.82 | 0.01 | 0 | 0 | 0 | 0 | 0 | 0 | 0 |
| 2.45 | 9.46 | 8.25 | 0 | 0 | 0 | 1.96 | 4.32 | 0.90 | 0 | 0 | 0.02 | 0 | 0 | 0 | 0 |
| 2.55 | 8.01 | 5.61 | 0 | 0.17 | 0 | 5.23 | 4.09 | 4.10 | 0 | 0 | 0.39 | 0 | 0 | 0 | 0 |
| 2.65 | 3.51 | 2.55 | 0 | 0.58 | 0 | 4.74 | 2.82 | 6.32 | 0 | 0 | 4.11 | 0 | 0 | 0 | 0 |
| 2.75 | 0.86 | 1.04 | 0 | 0.62 | 0 | 2.63 | 1.48 | 5.07 | 0 | 0 | 6.86 | 0 | 0 | 0 | 0 |
| 2.85 | 0.12 | 0.31 | 0 | 0.17 | 0.01 | 1.18 | 0.42 | 2.62 | 0.01 | 0 | 4.07 | 0 | 0 | 0 | 0 |
| 2.95 | 0.02 | 0.08 | 0 | 0.04 | 0.26 | 0.50 | 0.06 | 0.98 | 0.16 | 0 | 2.56 | 0.17 | 0.15 | 0 | 0 |
| 3.05 | 0.01 | 0.03 | 0 | 0.01 | 1.89 | 0.30 | 0.01 | 0.35 | 0.96 | 0 | 2.04 | 3.01 | 0.58 | 0.13 | 0 |
| 3.15 | 0.02 | 0.01 | 0 | 0.08 | 3.55 | 0.25 | 0 | 0.19 | 2.64 | 0 | 1.18 | 9.25 | 0.84 | 1.90 | 0 |
| 3.25 | 0.24 | 0.02 | 0 | 0.47 | 3.83 | 0.28 | 0 | 0.16 | 3.59 | 0 | 0.38 | 11.94 | 1.33 | 6.06 | 0 |
| 3.35 | 1.34 | 0.04 | 0 | 1.09 | 2.58 | 0.30 | 0 | 0.20 | 3.08 | 0 | 0.30 | 6.79 | 2.18 | 8.65 | 0 |
| 3.45 | 3.37 | 0.10 | 0 | 1.80 | 0.90 | 0.31 | 0 | 0.29 | 2.15 | 0 | 0.79 | 1.61 | 2.84 | 5.83 | 0 |
| 3.55 | 3.72 | 0.12 | 0 | 1.69 | 0.27 | 0.25 | 0 | 0.30 | 1.68 | 0.19 | 1.73 | 0.43 | 2.43 | 2.96 | 0 |
| 3.65 | 2.29 | 0.29 | 0 | 1.26 | 0.07 | 0.32 | 0.02 | 0.30 | 1.15 | 0.98 | 2.89 | 0.09 | 2.05 | 1.76 | 0 |
| 3.75 | 1.48 | 0.75 | 0 | 1.05 | 0.01 | 0.63 | 0.11 | 0.31 | 0.58 | 1.52 | 2.37 | 0 | 2.05 | 1.44 | 0 |
| 3.85 | 2.13 | 1.49 | 0.01 | 0.96 | 0.01 | 0.85 | 0.35 | 0.41 | 0.25 | 2.48 | 1.68 | 0 | 1.77 | 1.51 | 0.14 |
| 3.95 | 3.40 | 2.07 | 0.12 | 0.92 | 0.18 | 0.92 | 0.86 | 0.52 | 0.15 | 5.23 | 1.89 | 0 | 1.51 | 1.62 | 1.17 |
| 4.05 | 4.16 | 2.20 | 0.53 | 1.18 | 0.33 | 1.25 | 1.15 | 0.51 | 0.22 | 7.09 | 2.05 | 0 | 1.72 | 1.02 | 5.92 |
| 4.15 | 3.81 | 1.82 | 1.16 | 1.38 | 0.59 | 1.52 | 1.05 | 0.49 | 0.31 | 7.87 | 1.83 | 0 | 1.93 | 0.47 | 9.39 |
| 4.25 | 1.92 | 1.47 | 1.28 | 1.24 | 0.55 | 1.20 | 0.55 | 0.56 | 0.21 | 7.63 | 1.25 | 0 | 1.50 | 0.12 | 6.38 |
| 4.35 | 0.47 | 1.53 | 0.65 | 1.05 | 0.22 | 0.92 | 0.57 | 0.74 | 0.10 | 4.85 | 1.11 | 0 | 1.25 | 0.04 | 3.44 |
| 4.45 | 0.07 | 1.35 | 0.15 | 0.93 | 0.08 | 1.00 | 1.45 | 0.99 | 0.02 | 1.86 | 0.68 | 0 | 1.19 | 0.01 | 2.28 |
| 4.55 | 0.19 | 1.08 | 0.02 | 0.88 | 0.02 | 1.15 | 2.56 | 1.33 | 0.01 | 0.98 | 0.31 | 0 | 0.83 | 0 | 0.70 |
| 4.65 | 0.85 | 1.16 | 0.01 | 0.57 | 0 | 1.33 | 3.58 | 1.66 | 0.04 | 0.22 | 0.12 | 0 | 0.36 | 0 | 0.18 |
| 4.75 | 1.53 | 1.99 | 0.01 | 0.49 | 0 | 1.44 | 3.71 | 1.86 | 0.14 | 0 | 0.11 | 0 | 0.11 | 0 | 0.03 |
| 4.85 | 1.48 | 2.72 | 0.01 | 0.49 | 0 | 1.44 | 3.45 | 1.90 | 0.38 | 0 | 0.33 | 0 | 0.05 | 0 | 0 |
| 4.95 | 0.65 | 2.23 | 0.26 | 0.59 | 0 | 1.05 | 2.97 | 1.76 | 0.65 | 0 | 1.11 | 0 | 0.15 | 0 | 0 |
| 5.05 | 0.15 | 1.27 | 0.76 | 0.76 | 0.03 | 0.59 | 2.07 | 1.29 | 1.29 | 0 | 2.37 | 0 | 0.34 | 0.01 | 0 |
| 5.15 | 0.03 | 0.61 | 0.85 | 0.85 | 0.13 | 0.40 | 0.86 | 0.73 | 2.19 | 0 | 2.53 | 0 | 0.56 | 0.07 | 0 |
| 5.25 | 0.10 | 0.42 | 0.54 | 0.71 | 0.41 | 0.46 | 0.24 | 0.39 | 2.83 | 0 | 1.61 | 0.05 | 0.89 | 0.27 | 0 |
| 5.35 | 0.44 | 0.41 | 0.17 | 0.62 | 0.59 | 0.56 | 0.05 | 0.24 | 2.80 | 0 | 0.61 | 0.45 | 1.05 | 0.57 | 0 |
| 5.45 | 0.78 | 0.41 | 0.03 | 0.60 | 0.58 | 0.61 | 0 | 0.24 | 2.55 | 0 | 0.18 | 1.19 | 0.90 | 0.98 | 0 |
| 5.55 | 0.97 | 0.55 | 0.07 | 0.71 | 0.45 | 0.69 | 0 | 0.33 | 1.97 | 0 | 0.02 | 1.88 | 0.49 | 1.44 | 0 |
| 5.65 | 0.88 | 0.91 | 0.20 | 0.95 | 0.36 | 0.82 | 0 | 0.58 | 1.51 | 0 | 0.03 | 1.41 | 0.28 | 2.11 | 0.01 |
| 5.75 | 0.64 | 1.22 | 0.71 | 1.21 | 0.52 | 0.86 | 0.01 | 0.88 | 1.10 | 0.29 | 0.18 | 0.58 | 0.27 | 2.43 | 0.29 |
| 5.85 | 0.82 | 1.15 | 1.37 | 1.41 | 0.86 | 0.93 | 0.07 | 1.12 | 0.66 | 1.21 | 0.51 | 0.08 | 0.63 | 2.07 | 1.78 |
| 5.95 | 1.50 | 0.88 | 1.91 | 1.50 | 0.87 | 1.12 | 0.27 | 1.30 | 0.34 | 3.65 | 0.88 | 0 | 1.45 | 1.49 | 6.12 |

At 450 K:

| r (Å) | Si–Si | Si–Cu | Si–Ga | Si–Sb | Si–La | Cu–Cu | Cu–Ga | Cu–Sb | Cu–La | Ga–Ga | Ga–Sb | Ga–La | Sb–Sb | Sb–La | La–La |
| --- | --- | --- | --- | --- | --- | --- | --- | --- | --- | --- | --- | --- | --- | --- | --- |
| 2.15 | 0.01 | 0.10 | 0 | 0 | 0 | 0 | 0.03 | 0 | 0 | 0 | 0 | 0 | 0 | 0 | 0 |
| 2.25 | 0.63 | 1.69 | 0 | 0 | 0 | 0.03 | 0.62 | 0 | 0 | 0 | 0 | 0 | 0 | 0 | 0 |
| 2.35 | 4.84 | 5.65 | 0 | 0 | 0 | 0.48 | 2.81 | 0.08 | 0 | 0 | 0 | 0 | 0 | 0 | 0 |
| 2.45 | 8.86 | 7.54 | 0 | 0.02 | 0 | 2.24 | 4.10 | 1.18 | 0 | 0 | 0.02 | 0 | 0 | 0 | 0 |
| 2.55 | 6.60 | 5.50 | 0 | 0.17 | 0 | 4.37 | 3.60 | 4.08 | 0 | 0 | 0.79 | 0 | 0 | 0 | 0 |
| 2.65 | 3.90 | 2.69 | 0 | 0.53 | 0 | 4.26 | 2.77 | 5.66 | 0 | 0 | 3.92 | 0 | 0 | 0 | 0 |
| 2.75 | 1.47 | 1.23 | 0 | 0.51 | 0 | 2.75 | 1.60 | 4.62 | 0.01 | 0 | 5.75 | 0 | 0 | 0 | 0 |
| 2.85 | 0.41 | 0.43 | 0 | 0.27 | 0.02 | 1.45 | 0.61 | 2.79 | 0.07 | 0 | 4.56 | 0 | 0.01 | 0 | 0 |
| 2.95 | 0.09 | 0.16 | 0 | 0.08 | 0.40 | 0.74 | 0.21 | 1.26 | 0.39 | 0 | 2.99 | 0.48 | 0.19 | 0.02 | 0 |
| 3.05 | 0.05 | 0.06 | 0 | 0.06 | 1.66 | 0.42 | 0.04 | 0.57 | 1.19 | 0 | 1.97 | 3.07 | 0.63 | 0.30 | 0 |
| 3.15 | 0.07 | 0.03 | 0 | 0.17 | 3.34 | 0.31 | 0 | 0.29 | 2.29 | 0 | 1.08 | 7.47 | 0.97 | 2.23 | 0 |
| 3.25 | 0.41 | 0.04 | 0 | 0.50 | 3.69 | 0.24 | 0 | 0.19 | 3.15 | 0 | 0.68 | 10.27 | 1.44 | 5.38 | 0 |
| 3.35 | 1.51 | 0.05 | 0 | 1.03 | 2.42 | 0.29 | 0 | 0.21 | 3.12 | 0.11 | 0.42 | 6.68 | 2.11 | 7.36 | 0 |
| 3.45 | 2.98 | 0.08 | 0 | 1.39 | 1.27 | 0.26 | 0 | 0.23 | 2.26 | 0.40 | 1.00 | 3.64 | 2.45 | 5.99 | 0 |
| 3.55 | 3.45 | 0.19 | 0 | 1.54 | 0.42 | 0.31 | 0.01 | 0.30 | 1.64 | 0.28 | 1.78 | 1.22 | 2.34 | 3.80 | 0 |
| 3.65 | 2.45 | 0.44 | 0 | 1.43 | 0.12 | 0.41 | 0.05 | 0.31 | 1.18 | 0.71 | 2.47 | 0.22 | 2.19 | 2.20 | 0 |
| 3.75 | 1.81 | 0.78 | 0.01 | 1.14 | 0.06 | 0.61 | 0.22 | 0.34 | 0.65 | 1.61 | 2.08 | 0 | 2.02 | 1.57 | 0.06 |
| 3.85 | 2.25 | 1.43 | 0.02 | 0.96 | 0.09 | 0.75 | 0.46 | 0.43 | 0.33 | 3.72 | 2.13 | 0.02 | 1.70 | 1.52 | 0.22 |
| 3.95 | 3.15 | 1.94 | 0.22 | 1.06 | 0.25 | 0.89 | 0.79 | 0.48 | 0.23 | 5.36 | 1.83 | 0 | 1.65 | 1.40 | 1.62 |
| 4.05 | 3.47 | 2.01 | 0.40 | 1.16 | 0.43 | 1.23 | 0.98 | 0.50 | 0.21 | 6.19 | 1.78 | 0 | 1.71 | 0.94 | 4.94 |
| 4.15 | 3.46 | 1.75 | 1.00 | 1.31 | 0.47 | 1.34 | 0.93 | 0.52 | 0.26 | 5.63 | 1.68 | 0 | 1.71 | 0.54 | 7.68 |
| 4.25 | 2.36 | 1.61 | 1.34 | 1.15 | 0.37 | 1.28 | 0.68 | 0.59 | 0.20 | 6.17 | 1.47 | 0 | 1.60 | 0.20 | 6.66 |
| 4.35 | 0.88 | 1.48 | 0.67 | 1.09 | 0.23 | 1.08 | 0.91 | 0.76 | 0.11 | 5.20 | 1.16 | 0 | 1.30 | 0.11 | 4.32 |
| 4.45 | 0.29 | 1.32 | 0.22 | 0.95 | 0.12 | 1.00 | 1.46 | 0.98 | 0.07 | 2.36 | 0.63 | 0 | 1.19 | 0.03 | 2.49 |
| 4.55 | 0.34 | 1.16 | 0.07 | 0.86 | 0.03 | 1.17 | 2.36 | 1.27 | 0.03 | 2.02 | 0.46 | 0 | 0.84 | 0.01 | 1.19 |
| 4.65 | 0.68 | 1.38 | 0 | 0.68 | 0.01 | 1.26 | 3.11 | 1.57 | 0.05 | 0.84 | 0.19 | 0 | 0.43 | 0 | 0.36 |
| 4.75 | 1.31 | 1.84 | 0.02 | 0.50 | 0 | 1.40 | 3.52 | 1.77 | 0.15 | 0.27 | 0.19 | 0 | 0.20 | 0 | 0.07 |
| 4.85 | 1.32 | 2.38 | 0.09 | 0.53 | 0 | 1.28 | 3.25 | 1.78 | 0.35 | 0.05 | 0.44 | 0 | 0.10 | 0 | 0 |
| 4.95 | 0.75 | 2.18 | 0.26 | 0.62 | 0 | 1.04 | 2.94 | 1.67 | 0.64 | 0 | 1.16 | 0 | 0.22 | 0.01 | 0 |
| 5.05 | 0.36 | 1.43 | 0.58 | 0.77 | 0.04 | 0.74 | 2.08 | 1.31 | 1.32 | 0.05 | 1.98 | 0 | 0.30 | 0.03 | 0 |
| 5.15 | 0.11 | 0.79 | 0.73 | 0.76 | 0.14 | 0.54 | 1.21 | 0.88 | 1.94 | 0 | 2.02 | 0.09 | 0.56 | 0.11 | 0 |
| 5.25 | 0.17 | 0.50 | 0.53 | 0.71 | 0.33 | 0.52 | 0.49 | 0.52 | 2.57 | 0 | 1.77 | 0.16 | 0.79 | 0.28 | 0 |
| 5.35 | 0.38 | 0.43 | 0.34 | 0.66 | 0.46 | 0.54 | 0.17 | 0.32 | 2.63 | 0 | 0.86 | 0.52 | 0.91 | 0.52 | 0 |
| 5.45 | 0.78 | 0.45 | 0.11 | 0.62 | 0.52 | 0.61 | 0.06 | 0.29 | 2.52 | 0 | 0.35 | 1.14 | 0.84 | 0.86 | 0 |
| 5.55 | 0.86 | 0.58 | 0.10 | 0.75 | 0.51 | 0.69 | 0.02 | 0.40 | 2.07 | 0.04 | 0.10 | 1.49 | 0.61 | 1.39 | 0.01 |
| 5.65 | 0.87 | 0.87 | 0.30 | 0.87 | 0.49 | 0.78 | 0.01 | 0.55 | 1.59 | 0.19 | 0.11 | 1.25 | 0.39 | 2.01 | 0.11 |
| 5.75 | 0.83 | 1.10 | 0.71 | 1.11 | 0.61 | 0.90 | 0.04 | 0.81 | 1.17 | 0.72 | 0.24 | 0.70 | 0.40 | 2.34 | 0.67 |
| 5.85 | 1.10 | 1.12 | 1.29 | 1.32 | 0.82 | 1.01 | 0.12 | 1.06 | 0.82 | 2.03 | 0.54 | 0.27 | 0.79 | 2.06 | 2.71 |
| 5.95 | 1.60 | 0.98 | 1.70 | 1.39 | 0.68 | 1.22 | 0.38 | 1.26 | 0.43 | 4.63 | 0.66 | 0.07 | 1.45 | 1.51 | 5.78 |

At 575 K:

| r (Å) | Si–Si | Si–Cu | Si–Ga | Si–Sb | Si–La | Cu–Cu | Cu–Ga | Cu–Sb | Cu–La | Ga–Ga | Ga–Sb | Ga–La | Sb–Sb | Sb–La | La–La |
| --- | --- | --- | --- | --- | --- | --- | --- | --- | --- | --- | --- | --- | --- | --- | --- |
| 2.05 | 0 | 0.01 | 0 | 0 | 0 | 0 | 0 | 0 | 0 | 0 | 0 | 0 | 0 | 0 | 0 |
| 2.15 | 0.03 | 0.27 | 0 | 0 | 0 | 0 | 0.04 | 0 | 0 | 0 | 0 | 0 | 0 | 0 | 0 |
| 2.25 | 1.16 | 2.15 | 0 | 0 | 0 | 0.07 | 0.84 | 0 | 0 | 0 | 0 | 0 | 0 | 0 | 0 |
| 2.35 | 4.76 | 5.58 | 0 | 0 | 0 | 0.75 | 2.71 | 0.16 | 0 | 0 | 0 | 0 | 0 | 0 | 0 |
| 2.45 | 7.58 | 6.87 | 0 | 0.03 | 0 | 2.43 | 3.81 | 1.47 | 0 | 0 | 0.13 | 0 | 0 | 0 | 0 |
| 2.55 | 6.39 | 4.92 | 0 | 0.16 | 0 | 3.81 | 3.68 | 4.04 | 0 | 0 | 1.13 | 0 | 0 | 0 | 0 |
| 2.65 | 4.08 | 2.86 | 0 | 0.56 | 0 | 3.83 | 2.58 | 5.14 | 0 | 0 | 3.55 | 0 | 0 | 0 | 0 |
| 2.75 | 1.78 | 1.38 | 0 | 0.46 | 0.01 | 2.77 | 1.61 | 4.35 | 0.01 | 0 | 5.57 | 0 | 0 | 0 | 0 |
| 2.85 | 0.75 | 0.63 | 0 | 0.24 | 0.05 | 1.59 | 0.71 | 2.68 | 0.13 | 0 | 4.51 | 0.15 | 0.06 | 0 | 0 |
| 2.95 | 0.17 | 0.27 | 0 | 0.16 | 0.62 | 0.94 | 0.30 | 1.40 | 0.47 | 0 | 2.77 | 0.72 | 0.28 | 0.06 | 0 |
| 3.05 | 0.09 | 0.10 | 0 | 0.14 | 1.77 | 0.53 | 0.11 | 0.76 | 1.39 | 0 | 1.83 | 3.64 | 0.63 | 0.57 | 0 |
| 3.15 | 0.23 | 0.07 | 0 | 0.31 | 3.00 | 0.35 | 0.02 | 0.40 | 2.33 | 0 | 1.31 | 6.82 | 1.04 | 2.55 | 0 |
| 3.25 | 0.56 | 0.05 | 0 | 0.60 | 3.40 | 0.26 | 0.01 | 0.26 | 2.77 | 0 | 0.83 | 8.92 | 1.50 | 5.38 | 0 |
| 3.35 | 1.60 | 0.07 | 0 | 0.98 | 2.43 | 0.26 | 0 | 0.26 | 2.92 | 0 | 0.71 | 7.02 | 2.00 | 6.55 | 0 |
| 3.45 | 2.60 | 0.13 | 0 | 1.27 | 1.23 | 0.28 | 0.01 | 0.28 | 2.23 | 0.41 | 1.22 | 3.70 | 2.19 | 5.68 | 0 |
| 3.55 | 2.99 | 0.24 | 0 | 1.39 | 0.58 | 0.36 | 0.03 | 0.26 | 1.64 | 0.77 | 1.70 | 1.77 | 2.11 | 3.68 | 0 |
| 3.65 | 2.56 | 0.47 | 0 | 1.33 | 0.23 | 0.41 | 0.12 | 0.34 | 1.21 | 0.99 | 1.89 | 0.34 | 2.33 | 2.54 | 0 |
| 3.75 | 2.24 | 0.87 | 0 | 1.13 | 0.12 | 0.59 | 0.18 | 0.37 | 0.69 | 1.62 | 2.30 | 0.04 | 2.02 | 1.76 | 0.04 |
| 3.85 | 2.28 | 1.31 | 0.06 | 1.02 | 0.16 | 0.78 | 0.50 | 0.37 | 0.47 | 3.16 | 1.91 | 0.04 | 1.79 | 1.64 | 0.45 |
| 3.95 | 2.86 | 1.75 | 0.24 | 1.08 | 0.22 | 0.89 | 0.75 | 0.47 | 0.29 | 3.78 | 1.98 | 0 | 1.68 | 1.27 | 1.84 |
| 4.05 | 3.16 | 1.87 | 0.56 | 1.20 | 0.32 | 1.08 | 0.82 | 0.48 | 0.24 | 6.29 | 1.93 | 0 | 1.68 | 0.91 | 4.75 |
| 4.15 | 3.14 | 1.79 | 0.83 | 1.26 | 0.45 | 1.29 | 0.89 | 0.57 | 0.22 | 6.44 | 1.68 | 0 | 1.66 | 0.57 | 6.76 |
| 4.25 | 2.44 | 1.64 | 1.05 | 1.16 | 0.35 | 1.25 | 0.81 | 0.61 | 0.18 | 5.60 | 1.25 | 0 | 1.52 | 0.30 | 6.45 |
| 4.35 | 1.24 | 1.49 | 0.68 | 1.08 | 0.25 | 1.12 | 0.91 | 0.80 | 0.14 | 5.10 | 1.12 | 0 | 1.43 | 0.16 | 4.38 |
| 4.45 | 0.54 | 1.36 | 0.39 | 0.96 | 0.16 | 1.09 | 1.64 | 1.03 | 0.08 | 3.23 | 0.81 | 0 | 1.13 | 0.04 | 2.89 |
| 4.55 | 0.47 | 1.27 | 0.11 | 0.85 | 0.07 | 1.14 | 2.26 | 1.28 | 0.05 | 1.92 | 0.40 | 0 | 0.84 | 0.02 | 1.37 |
| 4.65 | 0.78 | 1.47 | 0.04 | 0.70 | 0.02 | 1.28 | 2.92 | 1.53 | 0.09 | 1.00 | 0.23 | 0 | 0.52 | 0 | 0.48 |
| 4.75 | 1.00 | 1.83 | 0.06 | 0.56 | 0 | 1.27 | 3.16 | 1.65 | 0.16 | 0.43 | 0.28 | 0 | 0.30 | 0 | 0.13 |
| 4.85 | 1.16 | 2.11 | 0.14 | 0.54 | 0.01 | 1.18 | 3.27 | 1.67 | 0.43 | 0.21 | 0.59 | 0 | 0.16 | 0 | 0.08 |
| 4.95 | 0.89 | 1.96 | 0.34 | 0.61 | 0.03 | 1.04 | 2.71 | 1.52 | 0.74 | 0 | 1.13 | 0 | 0.22 | 0.02 | 0.01 |
| 5.05 | 0.43 | 1.47 | 0.59 | 0.77 | 0.08 | 0.79 | 2.18 | 1.32 | 1.35 | 0 | 1.76 | 0.02 | 0.37 | 0.05 | 0 |
| 5.15 | 0.26 | 0.98 | 0.56 | 0.76 | 0.18 | 0.67 | 1.39 | 0.94 | 1.91 | 0 | 1.92 | 0.09 | 0.53 | 0.12 | 0 |
| 5.25 | 0.23 | 0.64 | 0.49 | 0.68 | 0.34 | 0.58 | 0.67 | 0.62 | 2.38 | 0 | 1.48 | 0.24 | 0.75 | 0.29 | 0 |
| 5.35 | 0.38 | 0.48 | 0.32 | 0.65 | 0.44 | 0.56 | 0.31 | 0.43 | 2.59 | 0 | 1.11 | 0.66 | 0.80 | 0.53 | 0 |
| 5.45 | 0.63 | 0.50 | 0.17 | 0.68 | 0.46 | 0.62 | 0.11 | 0.37 | 2.29 | 0.08 | 0.46 | 1.08 | 0.76 | 0.89 | 0 |
| 5.55 | 0.79 | 0.62 | 0.16 | 0.77 | 0.50 | 0.71 | 0.04 | 0.44 | 2.05 | 0.04 | 0.21 | 1.09 | 0.64 | 1.35 | 0.06 |
| 5.65 | 0.88 | 0.82 | 0.34 | 0.90 | 0.49 | 0.77 | 0.03 | 0.58 | 1.69 | 0.34 | 0.23 | 1.24 | 0.50 | 1.93 | 0.35 |
| 5.75 | 0.90 | 1.02 | 0.70 | 1.09 | 0.63 | 0.90 | 0.07 | 0.80 | 1.16 | 0.94 | 0.23 | 0.63 | 0.54 | 2.17 | 0.96 |
| 5.85 | 1.23 | 1.03 | 1.23 | 1.23 | 0.68 | 1.02 | 0.19 | 1.01 | 0.86 | 2.25 | 0.51 | 0.41 | 0.89 | 2.06 | 2.83 |
| 5.95 | 1.60 | 1.02 | 1.64 | 1.33 | 0.67 | 1.21 | 0.43 | 1.19 | 0.49 | 3.94 | 0.57 | 0.18 | 1.40 | 1.51 | 5.27 |

At 700 K:

| r (Å) | Si–Si | Si–Cu | Si–Ga | Si–Sb | Si–La | Cu–Cu | Cu–Ga | Cu–Sb | Cu–La | Ga–Ga | Ga–Sb | Ga–La | Sb–Sb | Sb–La | La–La |
| --- | --- | --- | --- | --- | --- | --- | --- | --- | --- | --- | --- | --- | --- | --- | --- |
| 2.05 | 0 | 0.02 | 0 | 0 | 0 | 0 | 0 | 0 | 0 | 0 | 0 | 0 | 0 | 0 | 0 |
| 2.15 | 0.08 | 0.47 | 0 | 0 | 0 | 0.01 | 0.06 | 0 | 0 | 0 | 0 | 0 | 0 | 0 | 0 |
| 2.25 | 1.29 | 2.43 | 0 | 0 | 0 | 0.17 | 1.03 | 0.01 | 0 | 0 | 0 | 0 | 0 | 0 | 0 |
| 2.35 | 4.96 | 5.37 | 0 | 0 | 0 | 0.95 | 2.48 | 0.23 | 0 | 0 | 0 | 0 | 0 | 0 | 0 |
| 2.45 | 7.51 | 6.03 | 0 | 0.05 | 0 | 2.40 | 3.48 | 1.65 | 0 | 0 | 0.10 | 0 | 0 | 0 | 0 |
| 2.55 | 5.88 | 4.88 | 0 | 0.22 | 0 | 3.46 | 3.60 | 3.92 | 0 | 0 | 1.08 | 0 | 0 | 0 | 0 |
| 2.65 | 3.45 | 2.82 | 0 | 0.41 | 0 | 3.48 | 2.62 | 4.78 | 0 | 0 | 3.49 | 0 | 0 | 0 | 0 |
| 2.75 | 1.92 | 1.60 | 0 | 0.49 | 0 | 2.69 | 1.70 | 4.04 | 0.02 | 0.16 | 5.21 | 0.04 | 0.01 | 0 | 0 |
| 2.85 | 1.01 | 0.82 | 0 | 0.30 | 0.16 | 1.81 | 0.90 | 2.62 | 0.19 | 0.15 | 4.30 | 0.11 | 0.05 | 0 | 0 |
| 2.95 | 0.50 | 0.40 | 0 | 0.18 | 0.79 | 1.03 | 0.41 | 1.62 | 0.56 | 0 | 3.05 | 1.42 | 0.32 | 0.12 | 0 |
| 3.05 | 0.23 | 0.19 | 0 | 0.26 | 1.85 | 0.67 | 0.14 | 0.84 | 1.38 | 0.26 | 1.90 | 3.38 | 0.70 | 0.78 | 0 |
| 3.15 | 0.39 | 0.12 | 0 | 0.36 | 2.83 | 0.40 | 0.04 | 0.52 | 2.18 | 0 | 1.18 | 6.52 | 1.05 | 2.68 | 0 |
| 3.25 | 0.84 | 0.08 | 0 | 0.59 | 2.88 | 0.29 | 0.02 | 0.35 | 2.64 | 0 | 1.14 | 7.22 | 1.51 | 5.24 | 0 |
| 3.35 | 1.45 | 0.10 | 0 | 0.81 | 2.34 | 0.32 | 0.02 | 0.32 | 2.71 | 0.22 | 0.96 | 6.63 | 2.00 | 6.11 | 0 |
| 3.45 | 2.24 | 0.15 | 0 | 1.19 | 1.46 | 0.29 | 0.05 | 0.28 | 2.20 | 0.82 | 1.13 | 4.15 | 2.14 | 5.15 | 0 |
| 3.55 | 2.61 | 0.29 | 0 | 1.30 | 0.76 | 0.40 | 0.06 | 0.30 | 1.79 | 0.96 | 1.69 | 2.20 | 2.06 | 4.01 | 0 |
| 3.65 | 2.60 | 0.55 | 0.01 | 1.25 | 0.34 | 0.45 | 0.15 | 0.33 | 1.21 | 0.64 | 1.96 | 1.05 | 2.15 | 2.60 | 0 |
| 3.75 | 2.31 | 0.86 | 0.03 | 1.23 | 0.16 | 0.54 | 0.24 | 0.34 | 0.81 | 1.46 | 1.86 | 0.22 | 1.96 | 2.08 | 0.17 |
| 3.85 | 2.35 | 1.16 | 0.07 | 1.10 | 0.11 | 0.76 | 0.41 | 0.41 | 0.49 | 2.62 | 2.29 | 0.18 | 1.86 | 1.50 | 0.74 |
| 3.95 | 2.72 | 1.58 | 0.27 | 1.10 | 0.25 | 0.90 | 0.57 | 0.46 | 0.33 | 3.81 | 1.81 | 0 | 1.70 | 1.19 | 1.79 |
| 4.05 | 3.30 | 1.80 | 0.44 | 1.09 | 0.29 | 1.07 | 0.78 | 0.47 | 0.27 | 5.48 | 1.76 | 0 | 1.64 | 0.95 | 4.25 |
| 4.15 | 3.00 | 1.68 | 0.84 | 1.21 | 0.39 | 1.17 | 0.93 | 0.52 | 0.24 | 6.56 | 1.64 | 0 | 1.70 | 0.69 | 6.35 |
| 4.25 | 2.43 | 1.62 | 0.87 | 1.20 | 0.37 | 1.20 | 0.89 | 0.68 | 0.17 | 5.26 | 1.26 | 0 | 1.60 | 0.40 | 6.44 |
| 4.35 | 1.45 | 1.53 | 0.75 | 1.08 | 0.27 | 1.19 | 1.19 | 0.82 | 0.13 | 4.88 | 1.14 | 0 | 1.31 | 0.20 | 4.91 |
| 4.45 | 0.80 | 1.39 | 0.42 | 0.95 | 0.16 | 1.11 | 1.56 | 1.03 | 0.12 | 3.55 | 0.85 | 0 | 1.11 | 0.08 | 2.75 |
| 4.55 | 0.68 | 1.39 | 0.19 | 0.87 | 0.11 | 1.12 | 2.20 | 1.25 | 0.09 | 2.06 | 0.52 | 0 | 0.86 | 0.03 | 1.56 |
| 4.65 | 0.70 | 1.53 | 0.08 | 0.73 | 0.03 | 1.20 | 2.62 | 1.42 | 0.10 | 1.46 | 0.51 | 0 | 0.61 | 0.02 | 0.58 |
| 4.75 | 0.92 | 1.80 | 0.06 | 0.61 | 0.02 | 1.18 | 2.92 | 1.66 | 0.21 | 0.65 | 0.41 | 0 | 0.34 | 0.01 | 0.24 |
| 4.85 | 0.97 | 1.97 | 0.10 | 0.58 | 0.03 | 1.17 | 3.13 | 1.56 | 0.43 | 0.16 | 0.69 | 0 | 0.27 | 0.02 | 0.04 |
| 4.95 | 0.93 | 1.83 | 0.30 | 0.62 | 0.02 | 1.08 | 2.70 | 1.48 | 0.75 | 0.05 | 0.94 | 0 | 0.29 | 0.03 | 0.04 |
| 5.05 | 0.50 | 1.51 | 0.46 | 0.72 | 0.10 | 0.86 | 1.99 | 1.25 | 1.26 | 0.05 | 1.47 | 0.02 | 0.38 | 0.08 | 0 |
| 5.15 | 0.34 | 1.01 | 0.58 | 0.77 | 0.17 | 0.70 | 1.50 | 1.00 | 1.86 | 0.09 | 1.84 | 0.11 | 0.49 | 0.15 | 0 |
| 5.25 | 0.28 | 0.77 | 0.50 | 0.70 | 0.30 | 0.62 | 0.92 | 0.74 | 2.25 | 0 | 1.46 | 0.33 | 0.69 | 0.27 | 0 |
| 5.35 | 0.41 | 0.60 | 0.39 | 0.68 | 0.42 | 0.57 | 0.50 | 0.52 | 2.37 | 0 | 1.07 | 0.46 | 0.75 | 0.58 | 0 |
| 5.45 | 0.56 | 0.56 | 0.22 | 0.69 | 0.44 | 0.63 | 0.22 | 0.45 | 2.32 | 0.08 | 0.66 | 0.80 | 0.72 | 0.86 | 0.02 |
| 5.55 | 0.74 | 0.65 | 0.26 | 0.77 | 0.50 | 0.68 | 0.15 | 0.48 | 2.03 | 0.31 | 0.34 | 1.12 | 0.62 | 1.27 | 0.07 |
| 5.65 | 0.84 | 0.81 | 0.37 | 0.92 | 0.54 | 0.80 | 0.07 | 0.58 | 1.71 | 0.61 | 0.26 | 1.12 | 0.56 | 1.72 | 0.28 |
| 5.75 | 0.94 | 0.96 | 0.76 | 1.03 | 0.61 | 0.90 | 0.14 | 0.76 | 1.30 | 1.32 | 0.32 | 0.79 | 0.66 | 1.96 | 1.08 |
| 5.85 | 1.19 | 0.99 | 1.03 | 1.19 | 0.59 | 1.05 | 0.24 | 0.98 | 0.88 | 2.27 | 0.43 | 0.56 | 0.91 | 1.94 | 2.87 |
| 5.95 | 1.49 | 1.01 | 1.54 | 1.27 | 0.60 | 1.18 | 0.37 | 1.14 | 0.56 | 3.60 | 0.61 | 0.27 | 1.35 | 1.52 | 4.98 |

At 850 K:

| r (Å) | Si–Si | Si–Cu | Si–Ga | Si–Sb | Si–La | Cu–Cu | Cu–Ga | Cu–Sb | Cu–La | Ga–Ga | Ga–Sb | Ga–La | Sb–Sb | Sb–La | La–La |
| --- | --- | --- | --- | --- | --- | --- | --- | --- | --- | --- | --- | --- | --- | --- | --- |
| 2.05 | 0 | 0.04 | 0 | 0 | 0 | 0 | 0 | 0 | 0 | 0 | 0 | 0 | 0 | 0 | 0 |
| 2.15 | 0.08 | 0.47 | 0 | 0 | 0 | 0.03 | 0.21 | 0 | 0 | 0 | 0 | 0 | 0 | 0 | 0 |
| 2.25 | 1.54 | 2.50 | 0 | 0 | 0 | 0.22 | 0.91 | 0.02 | 0 | 0 | 0 | 0 | 0 | 0 | 0 |
| 2.35 | 4.71 | 5.27 | 0 | 0 | 0 | 1.05 | 2.70 | 0.32 | 0 | 0 | 0.04 | 0 | 0 | 0 | 0 |
| 2.45 | 7.15 | 5.84 | 0 | 0.06 | 0 | 2.30 | 3.46 | 1.73 | 0 | 0 | 0.20 | 0 | 0 | 0 | 0 |
| 2.55 | 5.62 | 4.64 | 0 | 0.25 | 0 | 3.27 | 3.26 | 3.75 | 0 | 0 | 1.09 | 0 | 0 | 0 | 0 |
| 2.65 | 3.68 | 2.98 | 0 | 0.48 | 0 | 3.24 | 2.47 | 4.63 | 0.01 | 0 | 3.58 | 0 | 0 | 0 | 0 |
| 2.75 | 2.11 | 1.66 | 0 | 0.43 | 0.03 | 2.61 | 1.65 | 3.79 | 0.05 | 0 | 4.48 | 0.04 | 0.02 | 0 | 0 |
| 2.85 | 0.96 | 0.93 | 0 | 0.27 | 0.17 | 1.96 | 0.97 | 2.74 | 0.21 | 0.15 | 3.81 | 0.19 | 0.11 | 0 | 0 |
| 2.95 | 0.58 | 0.48 | 0 | 0.25 | 0.66 | 1.11 | 0.51 | 1.62 | 0.73 | 0.28 | 3.02 | 1.05 | 0.33 | 0.12 | 0 |
| 3.05 | 0.35 | 0.24 | 0 | 0.26 | 1.82 | 0.70 | 0.24 | 0.98 | 1.36 | 0.26 | 2.19 | 3.67 | 0.67 | 0.87 | 0 |
| 3.15 | 0.52 | 0.17 | 0 | 0.38 | 2.75 | 0.50 | 0.09 | 0.58 | 2.00 | 0.25 | 1.69 | 5.64 | 1.09 | 2.77 | 0 |
| 3.25 | 0.75 | 0.13 | 0 | 0.58 | 2.72 | 0.40 | 0.06 | 0.40 | 2.65 | 0.46 | 1.14 | 6.98 | 1.54 | 5.08 | 0 |
| 3.35 | 1.56 | 0.12 | 0 | 0.84 | 2.35 | 0.29 | 0.03 | 0.36 | 2.56 | 0.33 | 1.15 | 5.97 | 1.58 | 5.90 | 0 |
| 3.45 | 2.33 | 0.20 | 0 | 1.03 | 1.42 | 0.33 | 0.04 | 0.29 | 2.24 | 0.72 | 1.43 | 4.61 | 2.04 | 5.14 | 0 |
| 3.55 | 2.52 | 0.33 | 0.01 | 1.12 | 0.85 | 0.37 | 0.08 | 0.34 | 1.72 | 1.46 | 1.53 | 2.65 | 2.03 | 3.73 | 0 |
| 3.65 | 2.63 | 0.53 | 0 | 1.28 | 0.49 | 0.44 | 0.22 | 0.34 | 1.23 | 1.65 | 1.74 | 1.20 | 2.14 | 2.94 | 0 |
| 3.75 | 2.16 | 0.84 | 0.01 | 1.21 | 0.28 | 0.54 | 0.28 | 0.36 | 0.87 | 1.56 | 2.08 | 0.50 | 1.93 | 2.04 | 0.22 |
| 3.85 | 2.54 | 1.21 | 0.11 | 1.17 | 0.19 | 0.73 | 0.38 | 0.40 | 0.60 | 3.15 | 1.84 | 0.31 | 1.94 | 1.62 | 0.60 |
| 3.95 | 2.72 | 1.48 | 0.14 | 1.10 | 0.23 | 0.86 | 0.60 | 0.45 | 0.38 | 4.01 | 1.84 | 0.08 | 1.78 | 1.16 | 2.07 |
| 4.05 | 2.84 | 1.68 | 0.43 | 1.16 | 0.35 | 1.06 | 0.83 | 0.49 | 0.28 | 4.42 | 1.76 | 0.04 | 1.77 | 0.90 | 3.78 |
| 4.15 | 2.84 | 1.65 | 0.69 | 1.16 | 0.36 | 1.12 | 0.72 | 0.58 | 0.23 | 4.20 | 1.61 | 0.04 | 1.66 | 0.77 | 5.60 |
| 4.25 | 2.35 | 1.65 | 0.81 | 1.18 | 0.29 | 1.15 | 1.03 | 0.69 | 0.19 | 4.75 | 1.36 | 0 | 1.62 | 0.40 | 6.14 |
| 4.35 | 1.66 | 1.45 | 0.78 | 1.13 | 0.30 | 1.19 | 1.20 | 0.82 | 0.13 | 2.91 | 1.18 | 0 | 1.41 | 0.26 | 5.09 |
| 4.45 | 1.03 | 1.42 | 0.58 | 0.99 | 0.17 | 1.15 | 1.41 | 0.99 | 0.12 | 3.66 | 0.80 | 0 | 1.12 | 0.14 | 3.33 |
| 4.55 | 0.77 | 1.39 | 0.21 | 0.90 | 0.09 | 1.15 | 2.06 | 1.23 | 0.12 | 2.79 | 0.72 | 0 | 0.85 | 0.08 | 1.66 |
| 4.65 | 0.73 | 1.57 | 0.12 | 0.73 | 0.05 | 1.18 | 2.48 | 1.39 | 0.10 | 1.77 | 0.58 | 0 | 0.58 | 0.02 | 0.82 |
| 4.75 | 0.91 | 1.76 | 0.08 | 0.65 | 0.02 | 1.17 | 2.94 | 1.48 | 0.24 | 1.04 | 0.50 | 0 | 0.39 | 0.02 | 0.38 |
| 4.85 | 1.04 | 1.87 | 0.17 | 0.66 | 0.01 | 1.16 | 2.85 | 1.52 | 0.42 | 0.63 | 0.69 | 0 | 0.35 | 0.02 | 0.12 |
| 4.95 | 0.86 | 1.82 | 0.30 | 0.66 | 0.05 | 1.02 | 2.45 | 1.43 | 0.70 | 0.65 | 1.04 | 0.03 | 0.29 | 0.02 | 0.04 |
| 5.05 | 0.55 | 1.49 | 0.44 | 0.68 | 0.12 | 0.88 | 2.09 | 1.25 | 1.17 | 0.29 | 1.16 | 0.04 | 0.39 | 0.09 | 0 |
| 5.15 | 0.40 | 1.15 | 0.48 | 0.73 | 0.20 | 0.78 | 1.58 | 1.05 | 1.75 | 0.09 | 1.55 | 0.12 | 0.44 | 0.17 | 0 |
| 5.25 | 0.34 | 0.81 | 0.45 | 0.71 | 0.26 | 0.70 | 1.08 | 0.78 | 2.12 | 0.27 | 1.48 | 0.29 | 0.63 | 0.31 | 0 |
| 5.35 | 0.44 | 0.66 | 0.37 | 0.67 | 0.31 | 0.65 | 0.69 | 0.64 | 2.31 | 0.09 | 1.10 | 0.61 | 0.69 | 0.56 | 0.01 |
| 5.45 | 0.57 | 0.63 | 0.31 | 0.72 | 0.43 | 0.63 | 0.35 | 0.50 | 2.34 | 0.16 | 0.71 | 0.97 | 0.72 | 0.80 | 0.02 |
| 5.55 | 0.70 | 0.67 | 0.34 | 0.71 | 0.49 | 0.67 | 0.23 | 0.50 | 2.04 | 0.32 | 0.49 | 0.93 | 0.65 | 1.25 | 0.11 |
| 5.65 | 0.87 | 0.80 | 0.43 | 0.86 | 0.58 | 0.80 | 0.14 | 0.60 | 1.75 | 0.77 | 0.44 | 1.05 | 0.65 | 1.58 | 0.43 |
| 5.75 | 1.04 | 0.93 | 0.64 | 1.00 | 0.64 | 0.89 | 0.19 | 0.74 | 1.34 | 1.30 | 0.39 | 0.86 | 0.75 | 1.81 | 1.41 |
| 5.85 | 1.22 | 0.98 | 0.89 | 1.13 | 0.61 | 1.07 | 0.28 | 0.93 | 0.97 | 2.69 | 0.44 | 0.54 | 0.98 | 1.87 | 2.79 |
| 5.95 | 1.56 | 0.99 | 1.32 | 1.22 | 0.65 | 1.18 | 0.38 | 1.11 | 0.65 | 3.91 | 0.51 | 0.20 | 1.38 | 1.64 | 4.97 |

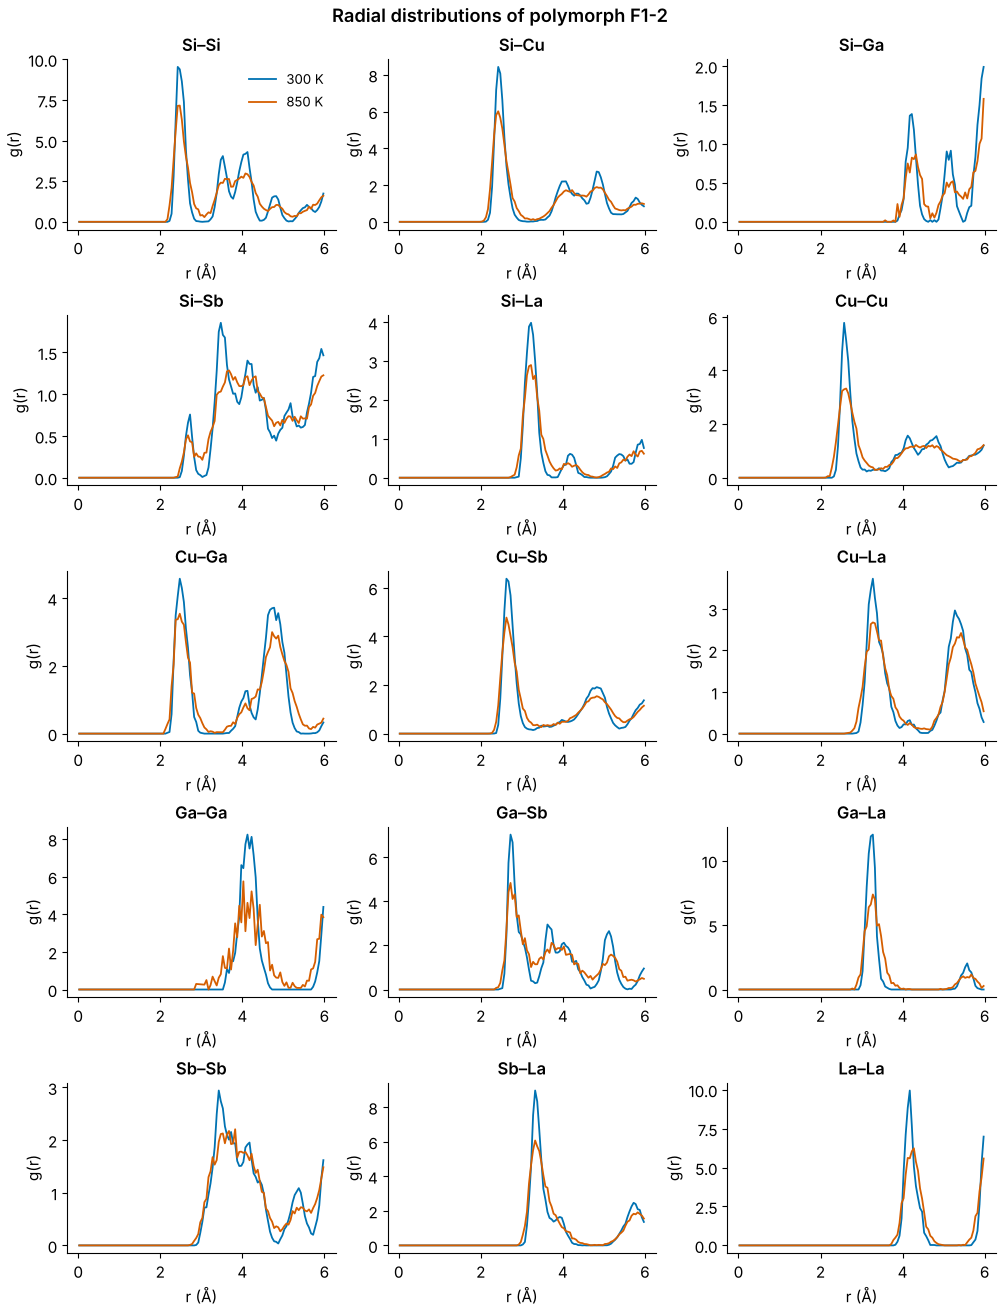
The radial distribution of each pair of elements in polymorph F1-2, at 300 and 850 K.

The number of neighbours is the integral of 4πr²ρ g(r) out to the minimum after the first peak, on the finer steps. A peak under 0.8 doesn't count, and a pair is left out unless g(r), smoothed, then falls to under 1 and under 0.6 of the peak within the range gathered.

| T (K) | Pair | Peak (Å) | Height | Minimum (Å) | Of the second round the first | Of the first round the second |
| --- | --- | --- | --- | --- | --- | --- |
| 300 | Si–Si | 2.43 | 9.5 | 3.05 | 2.40 | 2.40 |
| 450 | Si–Si | 2.48 | 9.3 | 3.10 | 2.40 | 2.40 |
| 575 | Si–Si | 2.43 | 7.7 | 3.05 | 2.40 | 2.40 |
| 700 | Si–Si | 2.48 | 7.6 | 3.10 | 2.39 | 2.39 |
| 850 | Si–Si | 2.48 | 7.2 | 3.10 | 2.38 | 2.38 |
| 300 | Si–Cu | 2.43 | 8.4 | 3.20 | 4.40 | 2.20 |
| 450 | Si–Cu | 2.43 | 7.7 | 3.20 | 4.40 | 2.20 |
| 575 | Si–Cu | 2.43 | 7.3 | 3.30 | 4.42 | 2.21 |
| 700 | Si–Cu | 2.48 | 6.2 | 3.30 | 4.42 | 2.21 |
| 850 | Si–Cu | 2.43 | 6.0 | 3.30 | 4.43 | 2.22 |
| 300 | Si–Ga | 4.23 | 1.4 | 4.75 | 0.20 | 1.00 |
| 450 | Si–Ga | 4.23 | 1.7 | 4.70 | 0.20 | 1.00 |
| 575 | Si–Ga | 4.23 | 1.1 | 4.70 | 0.20 | 1.00 |
| 700 | Si–Ga | 4.12 | 0.9 | 4.75 | 0.20 | 1.01 |
| 300 | Si–Sb | 3.48 | 1.9 | 3.90 | 2.03 | 1.69 |
| 450 | Si–Sb | 3.58 | 1.6 | 4.80 | 4.74 | 3.95 |
| 575 | Si–Sb | 3.62 | 1.4 | 4.85 | 4.83 | 4.03 |
| 700 | Si–Sb | 3.73 | 1.3 | 4.90 | 4.91 | 4.09 |
| 850 | Si–Sb | 3.68 | 1.3 | 4.85 | 4.79 | 3.99 |
| 300 | Si–La | 3.23 | 4.0 | 3.80 | 0.80 | 2.00 |
| 450 | Si–La | 3.28 | 3.9 | 3.80 | 0.80 | 2.01 |
| 575 | Si–La | 3.23 | 3.5 | 4.80 | 1.00 | 2.50 |
| 700 | Si–La | 3.23 | 3.0 | 4.75 | 1.00 | 2.50 |
| 850 | Si–La | 3.23 | 2.9 | 4.85 | 1.00 | 2.51 |
| 300 | Cu–Cu | 2.58 | 5.8 | 3.20 | 3.41 | 3.41 |
| 450 | Cu–Cu | 2.62 | 4.7 | 3.30 | 3.50 | 3.50 |
| 575 | Cu–Cu | 2.62 | 4.2 | 3.35 | 3.55 | 3.55 |
| 700 | Cu–Cu | 2.62 | 3.6 | 3.35 | 3.54 | 3.54 |
| 850 | Cu–Cu | 2.62 | 3.3 | 3.40 | 3.59 | 3.59 |
| 300 | Cu–Ga | 2.48 | 4.6 | 3.20 | 0.30 | 3.00 |
| 450 | Cu–Ga | 2.48 | 4.4 | 3.25 | 0.30 | 3.00 |
| 575 | Cu–Ga | 2.48 | 4.1 | 3.40 | 0.30 | 3.00 |
| 700 | Cu–Ga | 2.58 | 3.7 | 3.35 | 0.30 | 3.01 |
| 850 | Cu–Ga | 2.48 | 3.5 | 3.45 | 0.30 | 3.03 |
| 300 | Cu–Sb | 2.62 | 6.4 | 3.30 | 2.60 | 4.34 |
| 450 | Cu–Sb | 2.68 | 5.8 | 3.30 | 2.60 | 4.33 |
| 575 | Cu–Sb | 2.68 | 5.3 | 3.35 | 2.61 | 4.35 |
| 700 | Cu–Sb | 2.62 | 4.9 | 3.50 | 2.68 | 4.47 |
| 850 | Cu–Sb | 2.62 | 4.8 | 3.50 | 2.67 | 4.46 |
| 300 | Cu–La | 3.28 | 3.7 | 4.55 | 1.15 | 5.75 |
| 450 | Cu–La | 3.33 | 3.3 | 4.60 | 1.15 | 5.76 |
| 575 | Cu–La | 3.38 | 2.9 | 4.55 | 1.15 | 5.75 |
| 700 | Cu–La | 3.33 | 2.8 | 4.60 | 1.15 | 5.77 |
| 850 | Cu–La | 3.28 | 2.7 | 4.60 | 1.16 | 5.79 |
| 300 | Ga–Ga | 4.12 | 8.2 | 4.85 | 2.00 | 2.00 |
| 450 | Ga–Ga | 4.08 | 7.4 | 5.20 | 2.00 | 2.00 |
| 575 | Ga–Ga | 4.08 | 8.0 | 5.05 | 2.00 | 2.00 |
| 700 | Ga–Ga | 4.12 | 6.6 | 5.35 | 2.00 | 2.00 |
| 850 | Ga–Ga | 4.03 | 5.7 | 5.40 | 2.01 | 2.01 |
| 300 | Ga–Sb | 2.73 | 7.0 | 3.35 | 3.01 | 0.50 |
| 450 | Ga–Sb | 2.73 | 5.8 | 3.35 | 3.03 | 0.50 |
| 575 | Ga–Sb | 2.78 | 5.7 | 3.35 | 3.03 | 0.50 |
| 300 | Ga–La | 3.28 | 12.0 | 3.85 | 2.00 | 1.00 |
| 450 | Ga–La | 3.23 | 11.3 | 4.00 | 2.00 | 1.00 |
| 575 | Ga–La | 3.23 | 9.3 | 4.00 | 2.00 | 1.00 |
| 700 | Ga–La | 3.23 | 7.5 | 4.05 | 2.00 | 1.00 |
| 850 | Ga–La | 3.28 | 7.4 | 4.35 | 2.00 | 1.00 |
| 300 | Sb–Sb | 3.43 | 2.9 | 4.85 | 6.67 | 6.67 |
| 450 | Sb–Sb | 3.48 | 2.6 | 4.90 | 6.68 | 6.68 |
| 575 | Sb–Sb | 3.62 | 2.4 | 4.90 | 6.69 | 6.69 |
| 700 | Sb–Sb | 3.48 | 2.3 | 4.90 | 6.67 | 6.67 |
| 850 | Sb–Sb | 3.68 | 2.2 | 4.95 | 6.71 | 6.71 |
| 300 | Sb–La | 3.33 | 9.0 | 4.85 | 2.33 | 7.00 |
| 450 | Sb–La | 3.33 | 7.6 | 4.75 | 2.33 | 7.00 |
| 575 | Sb–La | 3.38 | 6.6 | 4.80 | 2.33 | 7.00 |
| 700 | Sb–La | 3.33 | 6.2 | 4.80 | 2.33 | 7.00 |
| 850 | Sb–La | 3.33 | 6.1 | 4.75 | 2.33 | 6.99 |
| 300 | La–La | 4.17 | 9.9 | 4.95 | 3.00 | 3.00 |
| 450 | La–La | 4.12 | 7.7 | 4.95 | 3.00 | 3.00 |
| 575 | La–La | 4.17 | 7.9 | 5.10 | 3.00 | 3.00 |
| 700 | La–La | 4.28 | 6.4 | 5.10 | 3.00 | 3.00 |
| 850 | La–La | 4.28 | 6.2 | 5.15 | 3.00 | 3.00 |

### Vibrational spectra

Each element's spectrum is the power of the Fourier transform of its velocities, in overlapping windows of 4 ps, with the frequencies corrected for the time step. For comparison the 864 harmonic modes of the same box were found at 0 K by finite displacements, up to 12.0 THz, and none is imaginary beyond 0.3i THz. The difference between the two is from expansion and anharmonic motion.

The spectrum of Si in 1/THz, smoothed by a Gaussian of σ = 0.15 THz, up to 13.6 THz and without the empty rows:

| THz | Harmonic | 300 K | 450 K | 575 K | 700 K | 850 K |
| --- | --- | --- | --- | --- | --- | --- |
| 0.12 | 0.003 | 0.000 | 0.000 | 0.000 | 0.000 | 0.000 |
| 0.38 | 0.000 | 0.000 | 0.000 | 0.000 | 0.000 | 0.001 |
| 0.62 | 0.000 | 0.000 | 0.001 | 0.001 | 0.001 | 0.002 |
| 0.88 | 0.000 | 0.002 | 0.003 | 0.003 | 0.004 | 0.006 |
| 1.12 | 0.005 | 0.007 | 0.008 | 0.007 | 0.010 | 0.011 |
| 1.38 | 0.010 | 0.012 | 0.013 | 0.012 | 0.016 | 0.016 |
| 1.62 | 0.012 | 0.015 | 0.016 | 0.017 | 0.021 | 0.022 |
| 1.88 | 0.015 | 0.018 | 0.021 | 0.022 | 0.025 | 0.028 |
| 2.12 | 0.018 | 0.023 | 0.027 | 0.029 | 0.030 | 0.036 |
| 2.38 | 0.025 | 0.027 | 0.033 | 0.034 | 0.037 | 0.044 |
| 2.62 | 0.029 | 0.033 | 0.037 | 0.038 | 0.042 | 0.049 |
| 2.88 | 0.032 | 0.041 | 0.040 | 0.044 | 0.047 | 0.054 |
| 3.12 | 0.039 | 0.046 | 0.044 | 0.051 | 0.054 | 0.063 |
| 3.38 | 0.045 | 0.048 | 0.048 | 0.056 | 0.062 | 0.072 |
| 3.62 | 0.047 | 0.051 | 0.053 | 0.059 | 0.070 | 0.082 |
| 3.88 | 0.045 | 0.056 | 0.062 | 0.068 | 0.081 | 0.093 |
| 4.12 | 0.046 | 0.068 | 0.083 | 0.086 | 0.095 | 0.100 |
| 4.38 | 0.061 | 0.092 | 0.112 | 0.100 | 0.099 | 0.101 |
| 4.62 | 0.099 | 0.109 | 0.116 | 0.102 | 0.092 | 0.095 |
| 4.88 | 0.120 | 0.105 | 0.105 | 0.091 | 0.084 | 0.087 |
| 5.12 | 0.109 | 0.087 | 0.092 | 0.079 | 0.081 | 0.088 |
| 5.38 | 0.094 | 0.069 | 0.076 | 0.079 | 0.083 | 0.093 |
| 5.62 | 0.067 | 0.062 | 0.073 | 0.087 | 0.088 | 0.097 |
| 5.88 | 0.061 | 0.069 | 0.081 | 0.097 | 0.098 | 0.098 |
| 6.12 | 0.067 | 0.087 | 0.102 | 0.104 | 0.110 | 0.100 |
| 6.38 | 0.095 | 0.105 | 0.114 | 0.107 | 0.112 | 0.103 |
| 6.62 | 0.115 | 0.113 | 0.109 | 0.108 | 0.107 | 0.106 |
| 6.88 | 0.124 | 0.106 | 0.101 | 0.107 | 0.100 | 0.103 |
| 7.12 | 0.069 | 0.108 | 0.097 | 0.103 | 0.098 | 0.104 |
| 7.38 | 0.112 | 0.114 | 0.100 | 0.099 | 0.100 | 0.111 |
| 7.62 | 0.108 | 0.105 | 0.104 | 0.096 | 0.100 | 0.112 |
| 7.88 | 0.120 | 0.094 | 0.097 | 0.098 | 0.103 | 0.112 |
| 8.12 | 0.079 | 0.088 | 0.096 | 0.104 | 0.119 | 0.124 |
| 8.38 | 0.088 | 0.101 | 0.115 | 0.119 | 0.142 | 0.142 |
| 8.62 | 0.095 | 0.141 | 0.140 | 0.148 | 0.152 | 0.148 |
| 8.88 | 0.153 | 0.162 | 0.164 | 0.174 | 0.154 | 0.143 |
| 9.12 | 0.150 | 0.171 | 0.180 | 0.170 | 0.153 | 0.133 |
| 9.38 | 0.201 | 0.178 | 0.171 | 0.147 | 0.141 | 0.121 |
| 9.62 | 0.134 | 0.173 | 0.156 | 0.128 | 0.125 | 0.104 |
| 9.88 | 0.226 | 0.177 | 0.147 | 0.117 | 0.104 | 0.088 |
| 10.12 | 0.229 | 0.164 | 0.110 | 0.096 | 0.089 | 0.078 |
| 10.38 | 0.206 | 0.100 | 0.066 | 0.077 | 0.086 | 0.074 |
| 10.62 | 0.115 | 0.052 | 0.053 | 0.082 | 0.093 | 0.081 |
| 10.88 | 0.009 | 0.061 | 0.074 | 0.107 | 0.107 | 0.088 |
| 11.12 | 0.021 | 0.103 | 0.119 | 0.126 | 0.106 | 0.091 |
| 11.38 | 0.105 | 0.134 | 0.136 | 0.115 | 0.084 | 0.082 |
| 11.62 | 0.162 | 0.126 | 0.106 | 0.081 | 0.059 | 0.059 |
| 11.88 | 0.164 | 0.075 | 0.059 | 0.050 | 0.041 | 0.040 |
| 12.12 | 0.069 | 0.030 | 0.028 | 0.031 | 0.029 | 0.029 |
| 12.38 | 0.003 | 0.014 | 0.016 | 0.021 | 0.022 | 0.024 |
| 12.62 | 0.000 | 0.010 | 0.012 | 0.016 | 0.017 | 0.019 |
| 12.88 | 0.000 | 0.008 | 0.010 | 0.013 | 0.014 | 0.016 |
| 13.12 | 0.000 | 0.007 | 0.009 | 0.011 | 0.012 | 0.014 |
| 13.38 | 0.000 | 0.006 | 0.007 | 0.009 | 0.010 | 0.012 |
| 13.62 | 0.000 | 0.005 | 0.006 | 0.007 | 0.009 | 0.010 |

The spectrum of Cu in 1/THz, smoothed by a Gaussian of σ = 0.15 THz, up to 13.6 THz and without the empty rows:

| THz | Harmonic | 300 K | 450 K | 575 K | 700 K | 850 K |
| --- | --- | --- | --- | --- | --- | --- |
| 0.12 | 0.006 | 0.000 | 0.000 | 0.000 | 0.001 | 0.001 |
| 0.38 | 0.000 | 0.000 | 0.001 | 0.001 | 0.002 | 0.003 |
| 0.62 | 0.000 | 0.002 | 0.003 | 0.004 | 0.007 | 0.011 |
| 0.88 | 0.002 | 0.011 | 0.013 | 0.017 | 0.023 | 0.033 |
| 1.12 | 0.024 | 0.034 | 0.038 | 0.042 | 0.054 | 0.063 |
| 1.38 | 0.052 | 0.061 | 0.066 | 0.071 | 0.088 | 0.095 |
| 1.62 | 0.066 | 0.083 | 0.095 | 0.106 | 0.119 | 0.127 |
| 1.88 | 0.092 | 0.111 | 0.125 | 0.136 | 0.140 | 0.151 |
| 2.12 | 0.118 | 0.133 | 0.145 | 0.150 | 0.154 | 0.169 |
| 2.38 | 0.125 | 0.145 | 0.157 | 0.162 | 0.179 | 0.192 |
| 2.62 | 0.144 | 0.166 | 0.171 | 0.183 | 0.198 | 0.212 |
| 2.88 | 0.165 | 0.198 | 0.195 | 0.210 | 0.211 | 0.225 |
| 3.12 | 0.205 | 0.226 | 0.217 | 0.230 | 0.228 | 0.232 |
| 3.38 | 0.243 | 0.239 | 0.230 | 0.240 | 0.236 | 0.228 |
| 3.62 | 0.253 | 0.250 | 0.241 | 0.241 | 0.232 | 0.221 |
| 3.88 | 0.264 | 0.253 | 0.242 | 0.241 | 0.229 | 0.220 |
| 4.12 | 0.260 | 0.251 | 0.244 | 0.236 | 0.230 | 0.220 |
| 4.38 | 0.266 | 0.239 | 0.247 | 0.225 | 0.220 | 0.208 |
| 4.62 | 0.227 | 0.218 | 0.232 | 0.206 | 0.200 | 0.185 |
| 4.88 | 0.219 | 0.201 | 0.210 | 0.185 | 0.177 | 0.165 |
| 5.12 | 0.194 | 0.187 | 0.184 | 0.172 | 0.159 | 0.150 |
| 5.38 | 0.201 | 0.168 | 0.159 | 0.159 | 0.144 | 0.138 |
| 5.62 | 0.187 | 0.143 | 0.143 | 0.138 | 0.124 | 0.121 |
| 5.88 | 0.145 | 0.124 | 0.121 | 0.111 | 0.103 | 0.096 |
| 6.12 | 0.114 | 0.111 | 0.095 | 0.086 | 0.083 | 0.076 |
| 6.38 | 0.102 | 0.085 | 0.073 | 0.067 | 0.066 | 0.061 |
| 6.62 | 0.067 | 0.062 | 0.055 | 0.055 | 0.052 | 0.050 |
| 6.88 | 0.051 | 0.044 | 0.040 | 0.043 | 0.041 | 0.041 |
| 7.12 | 0.032 | 0.031 | 0.030 | 0.033 | 0.034 | 0.035 |
| 7.38 | 0.017 | 0.026 | 0.026 | 0.028 | 0.030 | 0.030 |
| 7.62 | 0.019 | 0.022 | 0.023 | 0.024 | 0.026 | 0.027 |
| 7.88 | 0.020 | 0.018 | 0.019 | 0.021 | 0.022 | 0.023 |
| 8.12 | 0.012 | 0.014 | 0.016 | 0.018 | 0.020 | 0.022 |
| 8.38 | 0.009 | 0.013 | 0.014 | 0.017 | 0.020 | 0.021 |
| 8.62 | 0.007 | 0.014 | 0.014 | 0.017 | 0.019 | 0.019 |
| 8.88 | 0.010 | 0.014 | 0.015 | 0.017 | 0.017 | 0.017 |
| 9.12 | 0.008 | 0.014 | 0.015 | 0.016 | 0.016 | 0.016 |
| 9.38 | 0.012 | 0.014 | 0.014 | 0.014 | 0.015 | 0.014 |
| 9.62 | 0.008 | 0.013 | 0.012 | 0.012 | 0.013 | 0.012 |
| 9.88 | 0.015 | 0.013 | 0.012 | 0.011 | 0.011 | 0.010 |
| 10.12 | 0.012 | 0.013 | 0.009 | 0.009 | 0.008 | 0.008 |
| 10.38 | 0.012 | 0.008 | 0.006 | 0.006 | 0.006 | 0.006 |
| 10.62 | 0.007 | 0.004 | 0.004 | 0.005 | 0.005 | 0.005 |
| 10.88 | 0.000 | 0.003 | 0.003 | 0.004 | 0.004 | 0.004 |
| 11.12 | 0.000 | 0.002 | 0.003 | 0.004 | 0.004 | 0.004 |
| 11.38 | 0.001 | 0.002 | 0.003 | 0.003 | 0.003 | 0.003 |
| 11.62 | 0.001 | 0.002 | 0.002 | 0.002 | 0.003 | 0.003 |
| 11.88 | 0.001 | 0.001 | 0.001 | 0.002 | 0.002 | 0.002 |
| 12.12 | 0.001 | 0.001 | 0.001 | 0.002 | 0.002 | 0.002 |
| 12.38 | 0.000 | 0.001 | 0.001 | 0.001 | 0.002 | 0.002 |
| 12.62 | 0.000 | 0.001 | 0.001 | 0.001 | 0.001 | 0.002 |
| 12.88 | 0.000 | 0.001 | 0.001 | 0.001 | 0.001 | 0.001 |
| 13.12 | 0.000 | 0.000 | 0.001 | 0.001 | 0.001 | 0.001 |
| 13.38 | 0.000 | 0.000 | 0.001 | 0.001 | 0.001 | 0.001 |
| 13.62 | 0.000 | 0.000 | 0.000 | 0.001 | 0.001 | 0.001 |

The spectrum of Ga in 1/THz, smoothed by a Gaussian of σ = 0.15 THz, up to 13.6 THz and without the empty rows:

| THz | Harmonic | 300 K | 450 K | 575 K | 700 K | 850 K |
| --- | --- | --- | --- | --- | --- | --- |
| 0.12 | 0.006 | 0.000 | 0.000 | 0.000 | 0.001 | 0.001 |
| 0.38 | 0.000 | 0.001 | 0.001 | 0.002 | 0.003 | 0.005 |
| 0.62 | 0.000 | 0.003 | 0.005 | 0.007 | 0.012 | 0.021 |
| 0.88 | 0.002 | 0.020 | 0.029 | 0.035 | 0.049 | 0.063 |
| 1.12 | 0.042 | 0.083 | 0.101 | 0.105 | 0.113 | 0.120 |
| 1.38 | 0.152 | 0.142 | 0.158 | 0.148 | 0.148 | 0.145 |
| 1.62 | 0.162 | 0.143 | 0.154 | 0.140 | 0.150 | 0.151 |
| 1.88 | 0.114 | 0.135 | 0.142 | 0.138 | 0.154 | 0.159 |
| 2.12 | 0.132 | 0.140 | 0.146 | 0.149 | 0.161 | 0.167 |
| 2.38 | 0.131 | 0.148 | 0.157 | 0.163 | 0.166 | 0.172 |
| 2.62 | 0.156 | 0.152 | 0.148 | 0.159 | 0.151 | 0.164 |
| 2.88 | 0.144 | 0.141 | 0.133 | 0.147 | 0.141 | 0.168 |
| 3.12 | 0.116 | 0.137 | 0.137 | 0.145 | 0.140 | 0.176 |
| 3.38 | 0.133 | 0.144 | 0.142 | 0.146 | 0.142 | 0.180 |
| 3.62 | 0.140 | 0.156 | 0.160 | 0.161 | 0.164 | 0.197 |
| 3.88 | 0.150 | 0.188 | 0.204 | 0.210 | 0.205 | 0.218 |
| 4.12 | 0.176 | 0.225 | 0.244 | 0.264 | 0.250 | 0.228 |
| 4.38 | 0.247 | 0.246 | 0.268 | 0.270 | 0.247 | 0.211 |
| 4.62 | 0.225 | 0.280 | 0.248 | 0.223 | 0.188 | 0.160 |
| 4.88 | 0.381 | 0.246 | 0.173 | 0.150 | 0.133 | 0.115 |
| 5.12 | 0.268 | 0.134 | 0.104 | 0.097 | 0.103 | 0.100 |
| 5.38 | 0.088 | 0.065 | 0.071 | 0.081 | 0.100 | 0.108 |
| 5.62 | 0.049 | 0.050 | 0.067 | 0.083 | 0.120 | 0.122 |
| 5.88 | 0.018 | 0.067 | 0.093 | 0.096 | 0.147 | 0.141 |
| 6.12 | 0.030 | 0.109 | 0.142 | 0.131 | 0.182 | 0.160 |
| 6.38 | 0.109 | 0.166 | 0.199 | 0.193 | 0.192 | 0.152 |
| 6.62 | 0.087 | 0.243 | 0.221 | 0.210 | 0.147 | 0.117 |
| 6.88 | 0.337 | 0.217 | 0.154 | 0.139 | 0.084 | 0.074 |
| 7.12 | 0.363 | 0.101 | 0.067 | 0.064 | 0.046 | 0.043 |
| 7.38 | 0.030 | 0.037 | 0.031 | 0.033 | 0.030 | 0.028 |
| 7.62 | 0.001 | 0.018 | 0.020 | 0.020 | 0.021 | 0.020 |
| 7.88 | 0.001 | 0.010 | 0.013 | 0.014 | 0.017 | 0.015 |
| 8.12 | 0.000 | 0.008 | 0.009 | 0.011 | 0.013 | 0.011 |
| 8.38 | 0.000 | 0.006 | 0.007 | 0.009 | 0.011 | 0.011 |
| 8.62 | 0.000 | 0.004 | 0.006 | 0.008 | 0.009 | 0.009 |
| 8.88 | 0.000 | 0.003 | 0.005 | 0.006 | 0.008 | 0.008 |
| 9.12 | 0.000 | 0.003 | 0.004 | 0.005 | 0.007 | 0.007 |
| 9.38 | 0.000 | 0.003 | 0.004 | 0.004 | 0.006 | 0.007 |
| 9.62 | 0.000 | 0.003 | 0.003 | 0.004 | 0.005 | 0.006 |
| 9.88 | 0.001 | 0.002 | 0.003 | 0.004 | 0.005 | 0.005 |
| 10.12 | 0.000 | 0.002 | 0.003 | 0.003 | 0.004 | 0.004 |
| 10.38 | 0.000 | 0.002 | 0.003 | 0.003 | 0.003 | 0.004 |
| 10.62 | 0.000 | 0.002 | 0.002 | 0.003 | 0.003 | 0.003 |
| 10.88 | 0.000 | 0.001 | 0.002 | 0.002 | 0.002 | 0.002 |
| 11.12 | 0.000 | 0.001 | 0.002 | 0.002 | 0.002 | 0.002 |
| 11.38 | 0.000 | 0.001 | 0.001 | 0.001 | 0.002 | 0.002 |
| 11.62 | 0.000 | 0.001 | 0.001 | 0.001 | 0.001 | 0.001 |
| 11.88 | 0.000 | 0.000 | 0.001 | 0.001 | 0.001 | 0.001 |
| 12.12 | 0.000 | 0.000 | 0.001 | 0.001 | 0.001 | 0.001 |
| 12.38 | 0.000 | 0.000 | 0.000 | 0.001 | 0.001 | 0.001 |
| 12.62 | 0.000 | 0.000 | 0.000 | 0.001 | 0.001 | 0.001 |
| 12.88 | 0.000 | 0.000 | 0.000 | 0.001 | 0.001 | 0.001 |
| 13.12 | 0.000 | 0.000 | 0.000 | 0.000 | 0.001 | 0.001 |

The spectrum of Sb in 1/THz, smoothed by a Gaussian of σ = 0.15 THz, up to 13.6 THz and without the empty rows:

| THz | Harmonic | 300 K | 450 K | 575 K | 700 K | 850 K |
| --- | --- | --- | --- | --- | --- | --- |
| 0.12 | 0.011 | 0.000 | 0.000 | 0.001 | 0.001 | 0.002 |
| 0.38 | 0.001 | 0.001 | 0.002 | 0.003 | 0.004 | 0.006 |
| 0.62 | 0.000 | 0.004 | 0.008 | 0.010 | 0.015 | 0.026 |
| 0.88 | 0.006 | 0.031 | 0.039 | 0.047 | 0.058 | 0.080 |
| 1.12 | 0.076 | 0.107 | 0.119 | 0.123 | 0.144 | 0.162 |
| 1.38 | 0.186 | 0.186 | 0.201 | 0.193 | 0.227 | 0.237 |
| 1.62 | 0.217 | 0.235 | 0.260 | 0.261 | 0.292 | 0.293 |
| 1.88 | 0.265 | 0.299 | 0.320 | 0.333 | 0.331 | 0.332 |
| 2.12 | 0.342 | 0.345 | 0.360 | 0.367 | 0.340 | 0.347 |
| 2.38 | 0.340 | 0.342 | 0.349 | 0.345 | 0.333 | 0.326 |
| 2.62 | 0.319 | 0.320 | 0.298 | 0.300 | 0.291 | 0.283 |
| 2.88 | 0.288 | 0.283 | 0.245 | 0.254 | 0.231 | 0.236 |
| 3.12 | 0.239 | 0.229 | 0.202 | 0.207 | 0.192 | 0.195 |
| 3.38 | 0.189 | 0.180 | 0.168 | 0.172 | 0.168 | 0.167 |
| 3.62 | 0.155 | 0.152 | 0.148 | 0.145 | 0.152 | 0.149 |
| 3.88 | 0.141 | 0.136 | 0.137 | 0.134 | 0.147 | 0.145 |
| 4.12 | 0.124 | 0.130 | 0.139 | 0.142 | 0.154 | 0.148 |
| 4.38 | 0.126 | 0.138 | 0.155 | 0.150 | 0.154 | 0.143 |
| 4.62 | 0.139 | 0.149 | 0.152 | 0.141 | 0.140 | 0.128 |
| 4.88 | 0.165 | 0.146 | 0.134 | 0.124 | 0.118 | 0.109 |
| 5.12 | 0.145 | 0.124 | 0.113 | 0.110 | 0.099 | 0.094 |
| 5.38 | 0.121 | 0.099 | 0.095 | 0.098 | 0.088 | 0.084 |
| 5.62 | 0.095 | 0.084 | 0.090 | 0.087 | 0.076 | 0.072 |
| 5.88 | 0.086 | 0.080 | 0.079 | 0.069 | 0.059 | 0.054 |
| 6.12 | 0.091 | 0.070 | 0.057 | 0.048 | 0.042 | 0.038 |
| 6.38 | 0.066 | 0.045 | 0.035 | 0.032 | 0.029 | 0.027 |
| 6.62 | 0.030 | 0.023 | 0.021 | 0.021 | 0.020 | 0.020 |
| 6.88 | 0.010 | 0.013 | 0.014 | 0.015 | 0.015 | 0.015 |
| 7.12 | 0.008 | 0.008 | 0.009 | 0.010 | 0.011 | 0.011 |
| 7.38 | 0.001 | 0.005 | 0.007 | 0.008 | 0.009 | 0.010 |
| 7.62 | 0.000 | 0.004 | 0.005 | 0.006 | 0.008 | 0.008 |
| 7.88 | 0.000 | 0.003 | 0.004 | 0.005 | 0.006 | 0.007 |
| 8.12 | 0.000 | 0.003 | 0.004 | 0.005 | 0.005 | 0.006 |
| 8.38 | 0.000 | 0.002 | 0.003 | 0.004 | 0.005 | 0.005 |
| 8.62 | 0.000 | 0.002 | 0.003 | 0.004 | 0.004 | 0.005 |
| 8.88 | 0.000 | 0.002 | 0.003 | 0.003 | 0.004 | 0.004 |
| 9.12 | 0.001 | 0.002 | 0.002 | 0.003 | 0.003 | 0.003 |
| 9.38 | 0.002 | 0.002 | 0.002 | 0.002 | 0.002 | 0.003 |
| 9.62 | 0.000 | 0.001 | 0.002 | 0.002 | 0.002 | 0.002 |
| 9.88 | 0.001 | 0.001 | 0.002 | 0.002 | 0.002 | 0.002 |
| 10.12 | 0.000 | 0.001 | 0.001 | 0.001 | 0.002 | 0.002 |
| 10.38 | 0.001 | 0.001 | 0.001 | 0.001 | 0.001 | 0.001 |
| 10.62 | 0.000 | 0.001 | 0.001 | 0.001 | 0.001 | 0.001 |
| 10.88 | 0.000 | 0.001 | 0.001 | 0.001 | 0.001 | 0.001 |
| 11.12 | 0.000 | 0.000 | 0.001 | 0.001 | 0.001 | 0.001 |
| 11.38 | 0.000 | 0.000 | 0.000 | 0.001 | 0.001 | 0.001 |
| 11.62 | 0.000 | 0.000 | 0.000 | 0.000 | 0.001 | 0.001 |

The spectrum of La in 1/THz, smoothed by a Gaussian of σ = 0.15 THz, up to 13.6 THz and without the empty rows:

| THz | Harmonic | 300 K | 450 K | 575 K | 700 K | 850 K |
| --- | --- | --- | --- | --- | --- | --- |
| 0.12 | 0.012 | 0.000 | 0.000 | 0.000 | 0.001 | 0.001 |
| 0.38 | 0.001 | 0.001 | 0.001 | 0.001 | 0.002 | 0.003 |
| 0.62 | 0.000 | 0.003 | 0.004 | 0.006 | 0.009 | 0.014 |
| 0.88 | 0.005 | 0.023 | 0.027 | 0.031 | 0.039 | 0.049 |
| 1.12 | 0.059 | 0.081 | 0.091 | 0.088 | 0.099 | 0.102 |
| 1.38 | 0.146 | 0.128 | 0.146 | 0.131 | 0.142 | 0.143 |
| 1.62 | 0.147 | 0.145 | 0.161 | 0.158 | 0.168 | 0.176 |
| 1.88 | 0.154 | 0.181 | 0.196 | 0.213 | 0.209 | 0.214 |
| 2.12 | 0.221 | 0.235 | 0.246 | 0.267 | 0.247 | 0.260 |
| 2.38 | 0.253 | 0.270 | 0.284 | 0.296 | 0.288 | 0.311 |
| 2.62 | 0.286 | 0.306 | 0.332 | 0.333 | 0.338 | 0.372 |
| 2.88 | 0.349 | 0.379 | 0.406 | 0.406 | 0.410 | 0.444 |
| 3.12 | 0.438 | 0.468 | 0.476 | 0.476 | 0.465 | 0.462 |
| 3.38 | 0.524 | 0.489 | 0.453 | 0.448 | 0.419 | 0.383 |
| 3.62 | 0.437 | 0.389 | 0.344 | 0.324 | 0.305 | 0.281 |
| 3.88 | 0.293 | 0.258 | 0.236 | 0.222 | 0.222 | 0.213 |
| 4.12 | 0.199 | 0.188 | 0.168 | 0.174 | 0.182 | 0.162 |
| 4.38 | 0.160 | 0.147 | 0.128 | 0.129 | 0.138 | 0.116 |
| 4.62 | 0.106 | 0.101 | 0.090 | 0.085 | 0.091 | 0.078 |
| 4.88 | 0.075 | 0.065 | 0.060 | 0.056 | 0.058 | 0.053 |
| 5.12 | 0.046 | 0.040 | 0.040 | 0.037 | 0.038 | 0.036 |
| 5.38 | 0.024 | 0.025 | 0.026 | 0.026 | 0.027 | 0.027 |
| 5.62 | 0.013 | 0.017 | 0.019 | 0.020 | 0.021 | 0.021 |
| 5.88 | 0.011 | 0.012 | 0.015 | 0.014 | 0.016 | 0.015 |
| 6.12 | 0.008 | 0.009 | 0.010 | 0.011 | 0.012 | 0.011 |
| 6.38 | 0.005 | 0.006 | 0.007 | 0.008 | 0.009 | 0.008 |
| 6.62 | 0.003 | 0.005 | 0.005 | 0.006 | 0.006 | 0.006 |
| 6.88 | 0.002 | 0.003 | 0.003 | 0.004 | 0.005 | 0.005 |
| 7.12 | 0.002 | 0.002 | 0.002 | 0.003 | 0.003 | 0.003 |
| 7.38 | 0.000 | 0.001 | 0.002 | 0.002 | 0.003 | 0.003 |
| 7.62 | 0.000 | 0.001 | 0.001 | 0.002 | 0.002 | 0.002 |
| 7.88 | 0.000 | 0.001 | 0.001 | 0.001 | 0.002 | 0.002 |
| 8.12 | 0.000 | 0.001 | 0.001 | 0.001 | 0.002 | 0.002 |
| 8.38 | 0.000 | 0.001 | 0.001 | 0.002 | 0.002 | 0.002 |
| 8.62 | 0.001 | 0.002 | 0.002 | 0.002 | 0.002 | 0.002 |
| 8.88 | 0.002 | 0.002 | 0.002 | 0.002 | 0.002 | 0.002 |
| 9.12 | 0.001 | 0.002 | 0.002 | 0.002 | 0.002 | 0.002 |
| 9.38 | 0.003 | 0.002 | 0.001 | 0.001 | 0.001 | 0.001 |
| 9.62 | 0.001 | 0.001 | 0.001 | 0.001 | 0.001 | 0.001 |
| 9.88 | 0.001 | 0.001 | 0.001 | 0.001 | 0.001 | 0.001 |
| 10.12 | 0.001 | 0.001 | 0.001 | 0.001 | 0.001 | 0.000 |
| 10.38 | 0.001 | 0.001 | 0.000 | 0.000 | 0.000 | 0.000 |
| 10.62 | 0.001 | 0.000 | 0.000 | 0.000 | 0.000 | 0.000 |

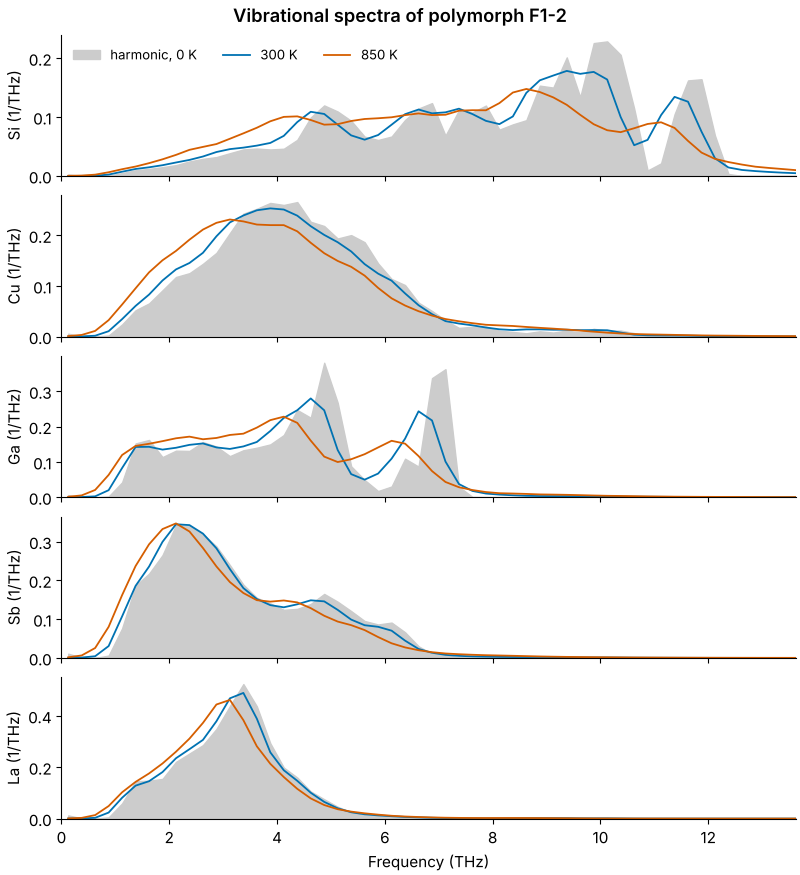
Each element's vibrational spectrum in polymorph F1-2, from its velocities at 300 and 850 K, over the harmonic spectrum of the same box at 0 K (grey). Each curve has an area of 1.

Each element's mean frequency is the first moment of its spectrum before smoothing, from 0.2 THz to a quarter above the highest harmonic mode. Broad tails count in it, so it can rise while the peaks fall. The table has it in THz, with the error from the scatter between parts of the run, and its change from the harmonic one.

| Element | Harmonic | 300 K | 450 K | 575 K | 700 K | 850 K |
| --- | --- | --- | --- | --- | --- | --- |
| Si | 8.05 | 7.86 ± 0.04 (−2.3%) | 7.70 ± 0.03 (−4.3%) | 7.68 ± 0.06 (−4.6%) | 7.53 ± 0.03 (−6.4%) | 7.34 ± 0.08 (−8.7%) |
| Cu | 4.35 | 4.27 ± 0.02 (−1.9%) | 4.22 ± 0.02 (−3.1%) | 4.18 ± 0.01 (−3.9%) | 4.13 ± 0.01 (−5.2%) | 4.05 ± 0.01 (−6.9%) |
| Ga | 4.40 | 4.29 ± 0.06 (−2.5%) | 4.21 ± 0.05 (−4.4%) | 4.19 ± 0.05 (−4.7%) | 4.15 ± 0.05 (−5.8%) | 4.01 ± 0.10 (−9.0%) |
| Sb | 3.30 | 3.23 ± 0.03 (−2.1%) | 3.19 ± 0.02 (−3.4%) | 3.16 ± 0.01 (−4.2%) | 3.11 ± 0.03 (−5.8%) | 3.06 ± 0.01 (−7.5%) |
| La | 3.15 | 3.12 ± 0.01 (−1.0%) | 3.06 ± 0.02 (−2.9%) | 3.05 ± 0.01 (−3.1%) | 3.05 ± 0.03 (−3.1%) | 2.99 ± 0.01 (−5.0%) |

## The melt of La2GaCu10Si5Sb6

Classical molecular dynamics of the melt in a learned interatomic potential, with diffusion from mean squared displacements and viscosity from the Green–Kubo relation. A melt has no memory of a polymorph, so this holds for the composition. The box holds 288 atoms for 82 ps, so the melt cannot part into two liquids or lose a gas as a real one might, and diffusion in so small a box is somewhat too slow. The nuclei are classical, and the potential has no explicit electrons.

A box of 288 atoms was melted at 1592 K and drawn out into a cube. Copies were run at 1.05, 1.2 and 1.35 times 930 K, from which a slab of polymorph F1-2 showed signs of melting beside its melt in the runs on the crystal. The melting point may lie well below that. Each settled for 12 ps and was measured for 20 ps at zero pressure, and then ran for 50 ps at its mean volume with a weak thermostat. The time step was 3 fs.

A run is left out if it swelled to over 2.5 times the volume of the crystal at rest, as when something boils off, or if its volume drifted steadily by over 6% from the first three tenths of the measured stretch to the last three. So is any run hotter than one that swelled.

| T (K) | Volume over the crystal's | Drift (%) | Kept |
| --- | --- | --- | --- |
| 980 | 1.10 ± 0.01 | -0.2 | yes |
| 1120 | 1.11 ± 0.01 | 0.3 | yes |
| 1260 | 1.12 ± 0.01 | 0.2 | yes |

### Density and heat capacity

The enthalpy is measured from the crystal at rest, whose volume is 18.02 Å³ per atom. Errors are from five blocks, and are doubled, since a melt's blocks are correlated. The density is 1.66054 × 77.249/V, where 77.249 is the mean atomic mass.

| T set (K) | T found (K) | Enthalpy (meV/atom) | V (Å³/atom) | Density (g/cm³) |
| --- | --- | --- | --- | --- |
| 980 | 979 | 397.7 ± 9.9 | 19.81 ± 0.07 | 6.475 ± 0.024 |
| 1120 | 1111 | 451.5 ± 7.7 | 20.04 ± 0.05 | 6.401 ± 0.016 |
| 1260 | 1248 | 501.7 ± 5.8 | 20.25 ± 0.06 | 6.335 ± 0.018 |

A melt that is still settling, or boiling, shows a drift. These are successive tenths of each measured stretch, as the enthalpy and V.

| Tenth | 980 K | 1120 K | 1260 K |
| --- | --- | --- | --- |
| 1 | 408.7, 19.97 | 448.3, 20.02 | 499.3, 20.27 |
| 2 | 409.4, 19.88 | 434.2, 19.97 | 504.7, 20.26 |
| 3 | 393.7, 19.69 | 439.4, 19.96 | 491.2, 20.05 |
| 4 | 404.2, 19.76 | 459.9, 20.07 | 492.5, 20.22 |
| 5 | 410.9, 19.92 | 455.8, 20.16 | 497.8, 20.27 |
| 6 | 402.9, 19.80 | 452.0, 20.06 | 501.8, 20.29 |
| 7 | 384.8, 19.70 | 447.5, 20.03 | 506.6, 20.38 |
| 8 | 396.3, 19.92 | 448.5, 19.97 | 509.7, 20.23 |
| 9 | 380.4, 19.72 | 451.2, 20.02 | 502.9, 20.29 |
| 10 | 385.4, 19.77 | 477.7, 20.16 | 511.0, 20.21 |

A straight line's slope is Σ (T − T̄) y / Σ (T − T̄)², with the temperatures found, and its error is from the points' errors or their scatter, whichever is larger. With y = ln V the expansion is 2.92/36185 = 81 ± 18 × 10⁻⁶/K, and with y the enthalpy the heat capacity is 13992/36185 = 0.3867 meV/K per atom, or 4.49 ± 0.49 k.

### Structure

g(r) is the density of one element's atoms at a distance r from another's, over their mean density. It was gathered in steps of 0.05 Å, and is printed in steps of 0.1 Å from the first that isn't empty.

At 980 K:

| r (Å) | Si–Si | Si–Cu | Si–Ga | Si–Sb | Si–La | Cu–Cu | Cu–Ga | Cu–Sb | Cu–La | Ga–Ga | Ga–Sb | Ga–La | Sb–Sb | Sb–La | La–La |
| --- | --- | --- | --- | --- | --- | --- | --- | --- | --- | --- | --- | --- | --- | --- | --- |
| 2.05 | 0.01 | 0.12 | 0 | 0 | 0 | 0 | 0.01 | 0 | 0 | 0 | 0 | 0 | 0 | 0 | 0 |
| 2.15 | 0.25 | 1.07 | 0.04 | 0 | 0 | 0.11 | 0.12 | 0 | 0 | 0 | 0 | 0 | 0 | 0 | 0 |
| 2.25 | 1.44 | 3.29 | 0.10 | 0 | 0 | 0.60 | 0.64 | 0.04 | 0 | 0 | 0 | 0 | 0 | 0 | 0 |
| 2.35 | 3.53 | 5.10 | 0.64 | 0.04 | 0 | 1.65 | 1.85 | 0.43 | 0 | 0.18 | 0 | 0 | 0 | 0 | 0 |
| 2.45 | 4.25 | 5.24 | 1.70 | 0.16 | 0 | 2.73 | 2.91 | 1.62 | 0 | 0.83 | 0.16 | 0 | 0 | 0 | 0 |
| 2.55 | 3.25 | 4.10 | 2.05 | 0.50 | 0 | 3.06 | 3.13 | 2.89 | 0 | 0.68 | 0.70 | 0 | 0 | 0 | 0 |
| 2.65 | 2.50 | 2.78 | 2.15 | 0.85 | 0.01 | 2.80 | 2.82 | 3.16 | 0.03 | 0.91 | 1.43 | 0.02 | 0.06 | 0 | 0 |
| 2.75 | 1.69 | 1.96 | 1.86 | 0.96 | 0.17 | 2.25 | 2.23 | 2.74 | 0.14 | 1.05 | 1.89 | 0.02 | 0.27 | 0.01 | 0 |
| 2.85 | 1.34 | 1.37 | 1.74 | 0.86 | 0.68 | 1.75 | 1.69 | 2.04 | 0.39 | 1.23 | 2.31 | 0.15 | 0.66 | 0.09 | 0 |
| 2.95 | 1.09 | 1.01 | 1.48 | 0.76 | 1.33 | 1.29 | 1.44 | 1.41 | 0.78 | 1.26 | 2.20 | 0.44 | 1.09 | 0.59 | 0 |
| 3.05 | 0.89 | 0.85 | 1.42 | 0.66 | 2.07 | 0.98 | 1.10 | 0.99 | 1.33 | 1.39 | 2.15 | 1.28 | 1.26 | 2.09 | 0 |
| 3.15 | 0.94 | 0.69 | 1.19 | 0.66 | 2.46 | 0.82 | 0.99 | 0.76 | 1.72 | 1.11 | 1.69 | 1.53 | 1.43 | 4.07 | 0 |
| 3.25 | 0.92 | 0.67 | 1.12 | 0.60 | 2.20 | 0.69 | 0.82 | 0.61 | 1.94 | 1.12 | 1.56 | 2.04 | 1.45 | 5.54 | 0 |
| 3.35 | 0.94 | 0.64 | 0.95 | 0.65 | 1.85 | 0.61 | 0.76 | 0.52 | 1.90 | 0.97 | 1.40 | 2.08 | 1.44 | 5.60 | 0.01 |
| 3.45 | 0.95 | 0.64 | 0.91 | 0.66 | 1.46 | 0.62 | 0.76 | 0.46 | 1.78 | 1.13 | 1.18 | 1.82 | 1.51 | 4.71 | 0 |
| 3.55 | 1.14 | 0.71 | 0.84 | 0.70 | 1.12 | 0.59 | 0.63 | 0.45 | 1.62 | 0.74 | 1.08 | 1.69 | 1.54 | 3.65 | 0.04 |
| 3.65 | 1.20 | 0.75 | 1.00 | 0.76 | 0.81 | 0.65 | 0.65 | 0.46 | 1.37 | 0.93 | 1.03 | 1.47 | 1.64 | 2.61 | 0.06 |
| 3.75 | 1.32 | 0.85 | 0.93 | 0.77 | 0.65 | 0.70 | 0.75 | 0.44 | 1.12 | 0.78 | 1.03 | 1.35 | 1.61 | 1.79 | 0.17 |
| 3.85 | 1.59 | 0.94 | 0.97 | 0.85 | 0.55 | 0.82 | 0.77 | 0.51 | 0.99 | 0.74 | 0.95 | 1.01 | 1.62 | 1.32 | 0.39 |
| 3.95 | 1.61 | 1.04 | 1.04 | 0.86 | 0.41 | 0.94 | 0.79 | 0.55 | 0.78 | 0.86 | 0.91 | 0.97 | 1.53 | 0.96 | 0.49 |
| 4.05 | 1.74 | 1.14 | 1.07 | 0.96 | 0.37 | 1.04 | 0.83 | 0.58 | 0.67 | 0.88 | 0.83 | 0.75 | 1.48 | 0.70 | 0.67 |
| 4.15 | 1.78 | 1.24 | 1.16 | 0.99 | 0.38 | 1.15 | 0.91 | 0.64 | 0.60 | 0.75 | 0.77 | 0.70 | 1.45 | 0.57 | 1.07 |
| 4.25 | 1.78 | 1.35 | 1.11 | 1.00 | 0.35 | 1.27 | 1.02 | 0.67 | 0.57 | 0.72 | 0.77 | 0.69 | 1.46 | 0.49 | 1.05 |
| 4.35 | 1.67 | 1.36 | 1.05 | 1.06 | 0.34 | 1.34 | 1.00 | 0.77 | 0.52 | 0.81 | 0.75 | 0.72 | 1.42 | 0.42 | 1.32 |
| 4.45 | 1.59 | 1.36 | 1.04 | 1.02 | 0.38 | 1.39 | 1.10 | 0.81 | 0.55 | 1.25 | 0.78 | 0.66 | 1.32 | 0.40 | 1.35 |
| 4.55 | 1.48 | 1.35 | 1.06 | 0.96 | 0.44 | 1.39 | 1.17 | 0.86 | 0.58 | 0.81 | 0.79 | 0.70 | 1.24 | 0.42 | 1.35 |
| 4.65 | 1.45 | 1.33 | 1.13 | 0.93 | 0.48 | 1.37 | 1.20 | 0.92 | 0.63 | 1.17 | 0.78 | 0.67 | 1.19 | 0.40 | 1.26 |
| 4.75 | 1.36 | 1.26 | 1.05 | 0.93 | 0.54 | 1.31 | 1.14 | 0.93 | 0.68 | 1.03 | 0.72 | 0.65 | 1.08 | 0.44 | 1.25 |
| 4.85 | 1.26 | 1.26 | 1.06 | 0.82 | 0.62 | 1.26 | 1.20 | 0.94 | 0.81 | 0.95 | 0.77 | 0.71 | 1.04 | 0.46 | 1.05 |
| 4.95 | 1.09 | 1.18 | 1.00 | 0.79 | 0.79 | 1.19 | 1.15 | 0.98 | 0.94 | 0.99 | 0.86 | 0.93 | 0.92 | 0.57 | 0.95 |
| 5.05 | 1.06 | 1.08 | 0.93 | 0.75 | 0.91 | 1.13 | 1.19 | 0.95 | 1.09 | 1.13 | 0.78 | 0.83 | 0.88 | 0.58 | 0.87 |
| 5.15 | 0.97 | 1.03 | 0.91 | 0.74 | 1.00 | 1.05 | 1.10 | 0.95 | 1.23 | 1.42 | 0.87 | 0.94 | 0.80 | 0.65 | 0.92 |
| 5.25 | 0.97 | 0.99 | 0.95 | 0.69 | 1.01 | 0.96 | 1.07 | 0.91 | 1.31 | 1.15 | 0.84 | 1.02 | 0.76 | 0.78 | 0.88 |
| 5.35 | 0.93 | 0.97 | 0.96 | 0.70 | 1.17 | 0.91 | 0.99 | 0.92 | 1.35 | 0.99 | 0.84 | 1.05 | 0.75 | 0.84 | 1.04 |
| 5.45 | 0.96 | 0.94 | 1.03 | 0.75 | 1.11 | 0.87 | 1.03 | 0.95 | 1.33 | 1.05 | 0.86 | 1.08 | 0.78 | 0.96 | 0.95 |
| 5.55 | 0.94 | 0.97 | 0.95 | 0.74 | 1.15 | 0.89 | 0.95 | 0.93 | 1.36 | 1.24 | 0.87 | 1.12 | 0.80 | 1.08 | 1.06 |
| 5.65 | 1.03 | 0.96 | 1.02 | 0.79 | 1.05 | 0.85 | 0.95 | 0.96 | 1.29 | 1.18 | 0.98 | 1.21 | 0.84 | 1.12 | 1.25 |
| 5.75 | 1.10 | 1.04 | 0.98 | 0.86 | 1.08 | 0.89 | 0.94 | 0.95 | 1.20 | 1.32 | 0.99 | 1.01 | 0.93 | 1.11 | 1.34 |
| 5.85 | 1.08 | 1.08 | 1.08 | 0.92 | 0.98 | 0.92 | 1.00 | 1.01 | 1.17 | 0.81 | 1.06 | 1.08 | 1.00 | 1.14 | 1.46 |
| 5.95 | 1.16 | 1.10 | 1.06 | 0.96 | 0.92 | 0.93 | 0.93 | 1.04 | 1.02 | 1.32 | 0.99 | 1.06 | 1.11 | 1.18 | 1.57 |

At 1120 K:

| r (Å) | Si–Si | Si–Cu | Si–Ga | Si–Sb | Si–La | Cu–Cu | Cu–Ga | Cu–Sb | Cu–La | Ga–Ga | Ga–Sb | Ga–La | Sb–Sb | Sb–La | La–La |
| --- | --- | --- | --- | --- | --- | --- | --- | --- | --- | --- | --- | --- | --- | --- | --- |
| 2.05 | 0.03 | 0.18 | 0 | 0 | 0 | 0.01 | 0.01 | 0 | 0 | 0 | 0 | 0 | 0 | 0 | 0 |
| 2.15 | 0.35 | 1.21 | 0.02 | 0 | 0 | 0.13 | 0.21 | 0 | 0 | 0 | 0 | 0 | 0 | 0 | 0 |
| 2.25 | 1.88 | 3.19 | 0.26 | 0 | 0 | 0.66 | 0.86 | 0.07 | 0 | 0.10 | 0 | 0 | 0 | 0 | 0 |
| 2.35 | 3.44 | 4.55 | 1.06 | 0.03 | 0 | 1.69 | 1.94 | 0.61 | 0 | 0.18 | 0.01 | 0 | 0 | 0 | 0 |
| 2.45 | 3.87 | 4.50 | 1.61 | 0.20 | 0 | 2.54 | 2.82 | 1.74 | 0 | 0.83 | 0.19 | 0 | 0 | 0 | 0 |
| 2.55 | 2.78 | 3.47 | 2.29 | 0.62 | 0 | 2.84 | 3.27 | 2.99 | 0 | 1.00 | 0.70 | 0 | 0.01 | 0 | 0 |
| 2.65 | 2.12 | 2.45 | 2.26 | 0.94 | 0.04 | 2.52 | 2.73 | 3.21 | 0.08 | 1.21 | 1.33 | 0.02 | 0.09 | 0 | 0 |
| 2.75 | 1.58 | 1.74 | 2.03 | 1.10 | 0.23 | 2.01 | 2.01 | 2.76 | 0.22 | 1.19 | 1.83 | 0.11 | 0.33 | 0 | 0 |
| 2.85 | 1.21 | 1.25 | 1.68 | 0.97 | 0.82 | 1.64 | 1.70 | 2.09 | 0.52 | 1.48 | 2.12 | 0.18 | 0.68 | 0.12 | 0 |
| 2.95 | 0.99 | 0.98 | 1.48 | 0.89 | 1.82 | 1.25 | 1.33 | 1.57 | 1.05 | 1.04 | 1.91 | 0.81 | 0.97 | 0.66 | 0 |
| 3.05 | 0.80 | 0.78 | 1.31 | 0.83 | 2.59 | 0.97 | 1.14 | 1.18 | 1.49 | 1.34 | 1.78 | 1.13 | 1.23 | 2.07 | 0 |
| 3.15 | 0.74 | 0.67 | 1.07 | 0.78 | 3.03 | 0.86 | 0.98 | 0.89 | 1.82 | 0.81 | 1.76 | 1.58 | 1.25 | 3.64 | 0 |
| 3.25 | 0.79 | 0.60 | 1.01 | 0.76 | 2.66 | 0.73 | 0.82 | 0.73 | 2.07 | 1.38 | 1.54 | 1.97 | 1.32 | 4.68 | 0 |
| 3.35 | 0.83 | 0.59 | 0.99 | 0.79 | 2.45 | 0.66 | 0.79 | 0.63 | 2.02 | 0.98 | 1.35 | 1.93 | 1.45 | 4.96 | 0 |
| 3.45 | 0.83 | 0.58 | 0.99 | 0.81 | 2.07 | 0.61 | 0.72 | 0.57 | 1.80 | 0.80 | 1.27 | 2.00 | 1.43 | 4.00 | 0.01 |
| 3.55 | 0.88 | 0.64 | 0.97 | 0.85 | 1.43 | 0.64 | 0.67 | 0.53 | 1.68 | 0.92 | 1.15 | 1.39 | 1.46 | 3.12 | 0.02 |
| 3.65 | 1.02 | 0.66 | 1.00 | 0.83 | 1.12 | 0.64 | 0.63 | 0.55 | 1.47 | 0.87 | 1.06 | 1.22 | 1.41 | 2.40 | 0.07 |
| 3.75 | 1.05 | 0.73 | 0.86 | 0.87 | 0.95 | 0.70 | 0.66 | 0.53 | 1.22 | 0.68 | 1.10 | 1.20 | 1.51 | 1.75 | 0.12 |
| 3.85 | 1.24 | 0.84 | 0.92 | 0.97 | 0.79 | 0.74 | 0.66 | 0.56 | 1.00 | 0.75 | 1.02 | 1.12 | 1.46 | 1.37 | 0.25 |
| 3.95 | 1.23 | 0.93 | 0.98 | 1.03 | 0.61 | 0.84 | 0.73 | 0.64 | 0.90 | 0.90 | 0.86 | 1.06 | 1.41 | 0.94 | 0.29 |
| 4.05 | 1.32 | 1.00 | 1.25 | 1.04 | 0.58 | 0.95 | 0.85 | 0.66 | 0.82 | 0.74 | 0.85 | 0.81 | 1.42 | 0.76 | 0.44 |
| 4.15 | 1.39 | 1.05 | 1.13 | 1.07 | 0.57 | 1.05 | 0.85 | 0.69 | 0.72 | 0.70 | 0.92 | 0.78 | 1.31 | 0.61 | 0.61 |
| 4.25 | 1.39 | 1.17 | 1.01 | 1.12 | 0.41 | 1.16 | 0.91 | 0.78 | 0.67 | 0.78 | 0.78 | 0.83 | 1.30 | 0.54 | 0.66 |
| 4.35 | 1.37 | 1.20 | 1.16 | 1.15 | 0.44 | 1.20 | 1.01 | 0.80 | 0.67 | 0.98 | 0.86 | 0.65 | 1.26 | 0.48 | 0.86 |
| 4.45 | 1.29 | 1.21 | 1.06 | 1.15 | 0.49 | 1.24 | 1.06 | 0.86 | 0.62 | 0.84 | 0.88 | 0.61 | 1.26 | 0.41 | 0.84 |
| 4.55 | 1.26 | 1.22 | 1.22 | 1.12 | 0.53 | 1.26 | 1.02 | 0.91 | 0.66 | 1.09 | 0.91 | 0.66 | 1.14 | 0.37 | 0.99 |
| 4.65 | 1.19 | 1.21 | 1.16 | 1.11 | 0.55 | 1.29 | 1.10 | 0.97 | 0.74 | 0.88 | 0.85 | 0.72 | 1.08 | 0.43 | 1.22 |
| 4.75 | 1.08 | 1.17 | 1.16 | 1.03 | 0.66 | 1.22 | 1.08 | 0.99 | 0.83 | 0.71 | 0.83 | 0.67 | 1.07 | 0.41 | 0.84 |
| 4.85 | 0.99 | 1.12 | 1.00 | 0.98 | 0.71 | 1.14 | 1.15 | 1.00 | 0.97 | 0.96 | 0.86 | 0.74 | 0.95 | 0.49 | 0.79 |
| 4.95 | 0.89 | 1.05 | 1.13 | 0.91 | 0.87 | 1.12 | 1.15 | 1.03 | 1.06 | 1.13 | 0.87 | 0.93 | 0.94 | 0.51 | 0.80 |
| 5.05 | 0.85 | 1.00 | 1.06 | 0.87 | 1.00 | 1.05 | 1.04 | 1.01 | 1.20 | 0.75 | 0.78 | 1.02 | 0.86 | 0.56 | 0.86 |
| 5.15 | 0.84 | 0.97 | 0.98 | 0.83 | 1.09 | 0.99 | 1.06 | 1.01 | 1.31 | 0.95 | 0.85 | 1.05 | 0.81 | 0.63 | 0.75 |
| 5.25 | 0.81 | 0.93 | 1.00 | 0.81 | 1.12 | 0.94 | 1.07 | 0.98 | 1.35 | 0.88 | 0.80 | 1.19 | 0.78 | 0.72 | 0.83 |
| 5.35 | 0.83 | 0.91 | 0.89 | 0.82 | 1.10 | 0.88 | 1.03 | 0.97 | 1.41 | 0.86 | 0.89 | 1.19 | 0.76 | 0.82 | 0.79 |
| 5.45 | 0.89 | 0.90 | 0.96 | 0.81 | 1.21 | 0.87 | 1.05 | 0.96 | 1.48 | 1.02 | 0.87 | 1.26 | 0.76 | 0.89 | 0.84 |
| 5.55 | 0.90 | 0.92 | 0.99 | 0.86 | 1.16 | 0.86 | 1.01 | 0.98 | 1.41 | 0.78 | 0.93 | 1.19 | 0.83 | 0.97 | 0.98 |
| 5.65 | 0.98 | 0.94 | 1.02 | 0.89 | 1.17 | 0.86 | 0.97 | 0.99 | 1.42 | 0.96 | 0.92 | 1.25 | 0.83 | 1.03 | 1.20 |
| 5.75 | 1.00 | 0.96 | 1.01 | 0.94 | 1.08 | 0.85 | 0.96 | 1.03 | 1.29 | 1.02 | 0.93 | 1.31 | 0.87 | 1.09 | 1.14 |
| 5.85 | 1.02 | 1.00 | 1.09 | 0.98 | 1.07 | 0.87 | 0.93 | 1.07 | 1.18 | 1.00 | 0.95 | 1.22 | 0.92 | 1.12 | 1.40 |
| 5.95 | 1.10 | 1.03 | 1.07 | 1.02 | 0.99 | 0.88 | 0.99 | 1.09 | 1.08 | 0.94 | 1.04 | 1.20 | 1.02 | 1.10 | 1.60 |

At 1260 K:

| r (Å) | Si–Si | Si–Cu | Si–Ga | Si–Sb | Si–La | Cu–Cu | Cu–Ga | Cu–Sb | Cu–La | Ga–Ga | Ga–Sb | Ga–La | Sb–Sb | Sb–La | La–La |
| --- | --- | --- | --- | --- | --- | --- | --- | --- | --- | --- | --- | --- | --- | --- | --- |
| 1.95 | 0 | 0.01 | 0 | 0 | 0 | 0 | 0.01 | 0 | 0 | 0 | 0 | 0 | 0 | 0 | 0 |
| 2.05 | 0.05 | 0.27 | 0 | 0 | 0 | 0.01 | 0.02 | 0 | 0 | 0 | 0 | 0 | 0 | 0 | 0 |
| 2.15 | 0.39 | 1.39 | 0.03 | 0 | 0 | 0.22 | 0.23 | 0.01 | 0 | 0 | 0 | 0 | 0 | 0 | 0 |
| 2.25 | 1.77 | 3.18 | 0.36 | 0.01 | 0 | 0.87 | 0.93 | 0.11 | 0 | 0 | 0 | 0 | 0 | 0 | 0 |
| 2.35 | 3.20 | 4.31 | 0.89 | 0.07 | 0 | 1.90 | 1.92 | 0.70 | 0 | 0.73 | 0.02 | 0 | 0 | 0 | 0 |
| 2.45 | 3.33 | 4.18 | 1.55 | 0.28 | 0 | 2.57 | 2.56 | 1.83 | 0.01 | 1.10 | 0.17 | 0 | 0 | 0 | 0 |
| 2.55 | 2.89 | 3.42 | 1.89 | 0.69 | 0 | 2.70 | 3.00 | 2.79 | 0.02 | 1.39 | 0.73 | 0.02 | 0.03 | 0 | 0 |
| 2.65 | 2.23 | 2.52 | 1.92 | 1.02 | 0.05 | 2.46 | 2.53 | 2.96 | 0.11 | 2.01 | 1.34 | 0 | 0.13 | 0 | 0 |
| 2.75 | 1.67 | 1.75 | 1.71 | 1.09 | 0.32 | 2.05 | 2.12 | 2.61 | 0.30 | 2.28 | 1.83 | 0.08 | 0.36 | 0.01 | 0 |
| 2.85 | 1.39 | 1.35 | 1.45 | 1.07 | 0.94 | 1.55 | 1.78 | 2.00 | 0.69 | 1.93 | 2.10 | 0.33 | 0.71 | 0.18 | 0 |
| 2.95 | 1.17 | 1.02 | 1.39 | 0.91 | 1.82 | 1.24 | 1.34 | 1.52 | 1.08 | 1.88 | 1.98 | 0.74 | 1.07 | 0.95 | 0 |
| 3.05 | 0.93 | 0.83 | 1.14 | 0.80 | 2.47 | 1.02 | 1.06 | 1.18 | 1.49 | 1.19 | 1.86 | 1.27 | 1.17 | 2.40 | 0 |
| 3.15 | 0.90 | 0.72 | 1.15 | 0.81 | 2.61 | 0.94 | 0.98 | 0.92 | 1.68 | 1.38 | 1.81 | 1.51 | 1.41 | 3.84 | 0 |
| 3.25 | 0.85 | 0.68 | 1.05 | 0.78 | 2.44 | 0.73 | 0.85 | 0.76 | 1.86 | 1.48 | 1.51 | 2.10 | 1.44 | 4.45 | 0 |
| 3.35 | 0.90 | 0.67 | 1.02 | 0.80 | 2.09 | 0.68 | 0.73 | 0.67 | 1.76 | 1.26 | 1.37 | 1.93 | 1.40 | 4.41 | 0.01 |
| 3.45 | 0.99 | 0.67 | 1.03 | 0.79 | 1.76 | 0.70 | 0.70 | 0.61 | 1.64 | 1.02 | 1.26 | 1.87 | 1.40 | 3.79 | 0.09 |
| 3.55 | 0.98 | 0.67 | 0.80 | 0.82 | 1.33 | 0.67 | 0.67 | 0.55 | 1.43 | 0.93 | 1.14 | 1.64 | 1.37 | 3.02 | 0.08 |
| 3.65 | 1.09 | 0.74 | 0.82 | 0.82 | 1.10 | 0.69 | 0.64 | 0.57 | 1.29 | 0.99 | 1.17 | 1.51 | 1.47 | 2.37 | 0.16 |
| 3.75 | 1.17 | 0.77 | 0.95 | 0.86 | 0.88 | 0.73 | 0.71 | 0.58 | 1.14 | 1.01 | 1.08 | 1.14 | 1.42 | 1.85 | 0.27 |
| 3.85 | 1.20 | 0.84 | 0.81 | 0.84 | 0.77 | 0.82 | 0.71 | 0.59 | 1.02 | 0.96 | 1.02 | 1.22 | 1.38 | 1.33 | 0.41 |
| 3.95 | 1.30 | 0.96 | 0.96 | 0.90 | 0.65 | 0.88 | 0.80 | 0.63 | 0.83 | 0.72 | 1.03 | 0.97 | 1.35 | 1.10 | 0.51 |
| 4.05 | 1.40 | 1.00 | 0.99 | 0.98 | 0.51 | 1.00 | 0.77 | 0.65 | 0.73 | 0.84 | 0.91 | 0.87 | 1.31 | 0.85 | 0.80 |
| 4.15 | 1.45 | 1.06 | 0.92 | 1.04 | 0.49 | 1.06 | 0.86 | 0.72 | 0.68 | 0.80 | 0.96 | 0.90 | 1.33 | 0.69 | 0.96 |
| 4.25 | 1.43 | 1.15 | 0.87 | 1.05 | 0.50 | 1.19 | 0.91 | 0.74 | 0.69 | 0.73 | 0.90 | 0.71 | 1.24 | 0.55 | 1.11 |
| 4.35 | 1.39 | 1.19 | 0.91 | 1.07 | 0.46 | 1.22 | 0.93 | 0.82 | 0.66 | 1.13 | 0.88 | 0.71 | 1.24 | 0.47 | 1.19 |
| 4.45 | 1.39 | 1.20 | 0.99 | 1.07 | 0.51 | 1.28 | 1.00 | 0.87 | 0.63 | 0.82 | 0.78 | 0.58 | 1.20 | 0.46 | 1.14 |
| 4.55 | 1.32 | 1.18 | 1.15 | 1.07 | 0.54 | 1.25 | 1.02 | 0.90 | 0.70 | 0.76 | 0.87 | 0.59 | 1.15 | 0.41 | 1.14 |
| 4.65 | 1.30 | 1.19 | 1.05 | 1.02 | 0.56 | 1.27 | 1.02 | 0.98 | 0.74 | 1.15 | 0.94 | 0.60 | 1.09 | 0.45 | 1.20 |
| 4.75 | 1.21 | 1.17 | 1.01 | 1.02 | 0.67 | 1.26 | 1.13 | 0.99 | 0.82 | 0.97 | 0.88 | 0.72 | 1.07 | 0.47 | 1.16 |
| 4.85 | 1.14 | 1.14 | 0.96 | 0.97 | 0.78 | 1.18 | 1.11 | 1.03 | 0.88 | 0.95 | 0.98 | 0.83 | 0.98 | 0.50 | 1.10 |
| 4.95 | 1.08 | 1.08 | 0.95 | 0.92 | 0.88 | 1.12 | 1.12 | 1.02 | 1.03 | 1.18 | 0.90 | 0.79 | 0.96 | 0.55 | 1.04 |
| 5.05 | 1.04 | 1.02 | 0.89 | 0.86 | 0.93 | 1.08 | 1.06 | 1.00 | 1.10 | 1.17 | 0.85 | 1.03 | 0.89 | 0.58 | 1.00 |
| 5.15 | 1.05 | 0.97 | 0.94 | 0.84 | 1.04 | 1.04 | 1.04 | 0.97 | 1.25 | 0.86 | 0.89 | 1.05 | 0.88 | 0.69 | 0.89 |
| 5.25 | 0.93 | 0.96 | 0.89 | 0.81 | 1.13 | 0.97 | 1.03 | 0.95 | 1.34 | 1.07 | 0.89 | 1.20 | 0.82 | 0.77 | 0.97 |
| 5.35 | 0.90 | 0.95 | 0.88 | 0.82 | 1.14 | 0.95 | 1.02 | 0.96 | 1.36 | 0.99 | 0.96 | 1.20 | 0.81 | 0.84 | 0.85 |
| 5.45 | 0.93 | 0.97 | 0.83 | 0.85 | 1.14 | 0.92 | 1.03 | 0.97 | 1.33 | 0.89 | 0.91 | 1.12 | 0.83 | 0.94 | 0.96 |
| 5.55 | 0.98 | 0.93 | 0.97 | 0.86 | 1.14 | 0.89 | 0.98 | 0.96 | 1.32 | 0.97 | 0.97 | 1.25 | 0.84 | 1.00 | 0.95 |
| 5.65 | 0.97 | 0.97 | 0.89 | 0.86 | 1.09 | 0.87 | 0.99 | 1.02 | 1.25 | 1.40 | 0.95 | 1.45 | 0.87 | 1.04 | 1.07 |
| 5.75 | 0.97 | 0.97 | 0.94 | 0.90 | 1.08 | 0.90 | 0.89 | 1.00 | 1.21 | 0.94 | 1.01 | 1.23 | 0.95 | 1.09 | 1.18 |
| 5.85 | 1.08 | 1.01 | 0.95 | 0.97 | 1.02 | 0.92 | 0.99 | 1.04 | 1.15 | 0.99 | 1.03 | 1.13 | 1.00 | 1.09 | 1.26 |
| 5.95 | 1.10 | 1.03 | 1.01 | 0.99 | 1.01 | 0.92 | 0.94 | 1.04 | 1.06 | 1.12 | 1.05 | 1.09 | 1.01 | 1.08 | 1.43 |

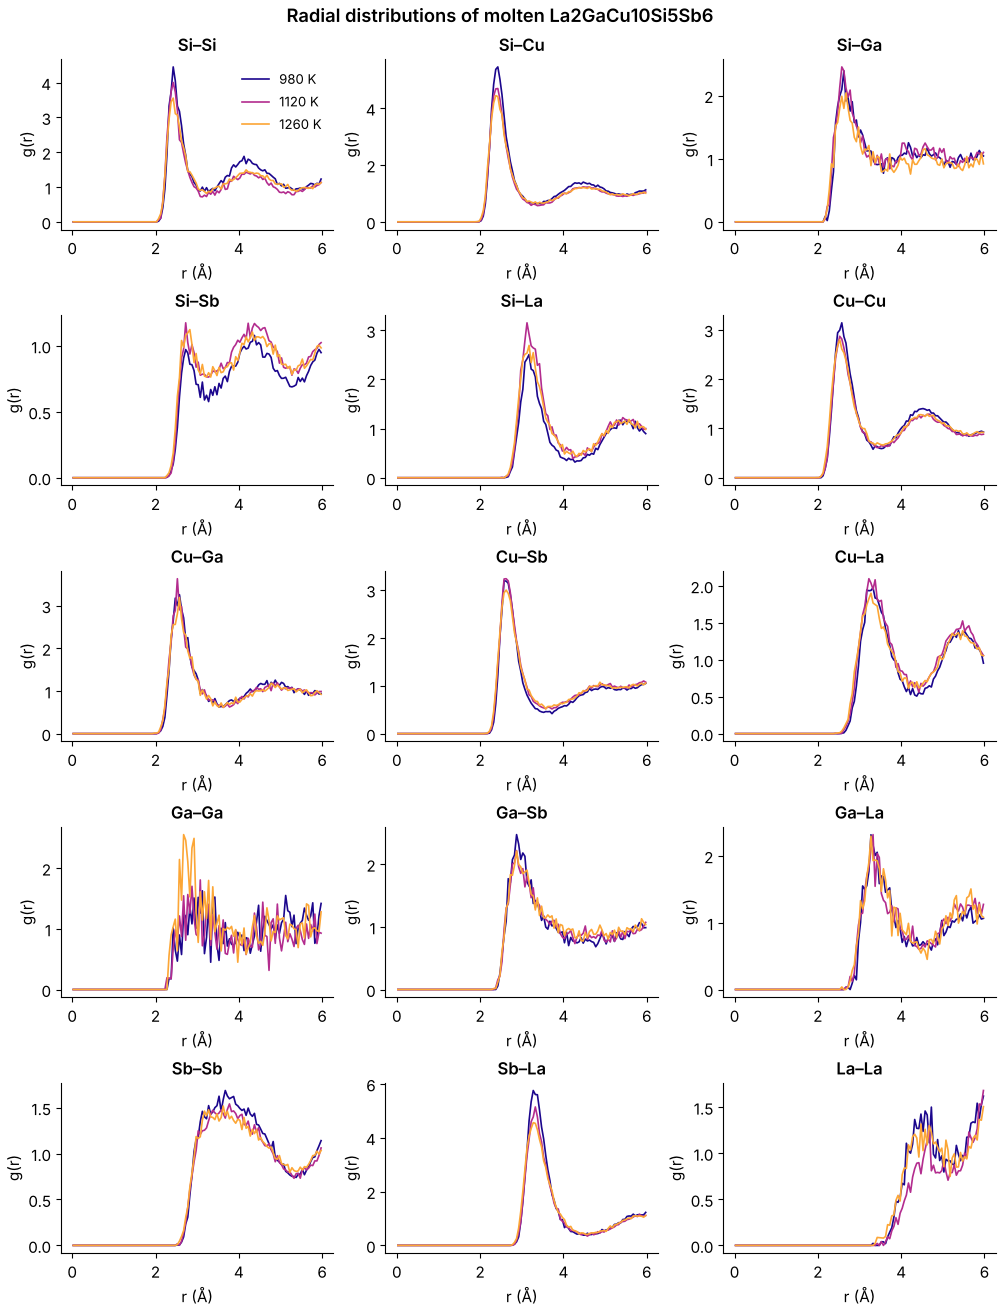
The radial distribution of each pair of elements in molten La2GaCu10Si5Sb6, at 980, 1120 and 1260 K.

The number of neighbours is the integral of 4πr²ρ g(r) out to the minimum after the first peak, on the finer steps. A peak under 0.8 doesn't count, and a pair is left out unless g(r), smoothed, then falls to under 1 and under 0.6 of the peak within the range gathered.

| T (K) | Pair | Peak (Å) | Height | Minimum (Å) | Of the second round the first | Of the first round the second |
| --- | --- | --- | --- | --- | --- | --- |
| 980 | Si–Si | 2.43 | 4.5 | 3.30 | 2.02 | 2.02 |
| 1120 | Si–Si | 2.43 | 4.0 | 3.15 | 1.67 | 1.67 |
| 1260 | Si–Si | 2.43 | 3.6 | 3.25 | 1.80 | 1.80 |
| 980 | Si–Cu | 2.43 | 5.5 | 3.40 | 5.07 | 2.53 |
| 1120 | Si–Cu | 2.43 | 4.7 | 3.45 | 4.61 | 2.31 |
| 1260 | Si–Cu | 2.38 | 4.4 | 3.50 | 4.74 | 2.37 |
| 980 | Si–Ga | 2.62 | 2.4 | 3.55 | 0.39 | 1.95 |
| 1120 | Si–Ga | 2.58 | 2.5 | 3.80 | 0.48 | 2.40 |
| 1260 | Si–Ga | 2.68 | 2.0 | 3.60 | 0.38 | 1.88 |
| 980 | Si–La | 3.18 | 2.5 | 4.35 | 1.03 | 2.57 |
| 1120 | Si–La | 3.12 | 3.2 | 4.35 | 1.34 | 3.36 |
| 1260 | Si–La | 3.18 | 2.7 | 4.35 | 1.25 | 3.11 |
| 980 | Cu–Cu | 2.58 | 3.1 | 3.55 | 4.06 | 4.06 |
| 1120 | Cu–Cu | 2.53 | 2.9 | 3.50 | 3.76 | 3.76 |
| 1260 | Cu–Cu | 2.53 | 2.8 | 3.60 | 4.03 | 4.03 |
| 980 | Cu–Ga | 2.58 | 3.3 | 3.60 | 0.45 | 4.47 |
| 1120 | Cu–Ga | 2.53 | 3.6 | 3.65 | 0.45 | 4.52 |
| 1260 | Cu–Ga | 2.58 | 3.2 | 3.60 | 0.43 | 4.26 |
| 980 | Cu–Sb | 2.58 | 3.2 | 3.75 | 2.41 | 4.02 |
| 1120 | Cu–Sb | 2.62 | 3.2 | 3.75 | 2.61 | 4.35 |
| 1260 | Cu–Sb | 2.62 | 3.0 | 3.65 | 2.44 | 4.07 |
| 980 | Cu–La | 3.33 | 2.0 | 4.45 | 1.23 | 6.13 |
| 1120 | Cu–La | 3.23 | 2.1 | 4.45 | 1.34 | 6.70 |
| 1260 | Cu–La | 3.28 | 1.9 | 4.45 | 1.25 | 6.25 |
| 980 | Ga–Ga | 3.12 | 1.6 | 4.30 | 0.54 | 0.54 |
| 1120 | Ga–Ga | 2.88 | 1.7 | 3.80 | 0.37 | 0.37 |
| 1260 | Ga–Ga | 2.68 | 2.6 | 4.20 | 0.63 | 0.63 |
| 980 | Ga–Sb | 2.88 | 2.5 | 4.80 | 5.40 | 0.90 |
| 1120 | Ga–Sb | 2.88 | 2.2 | 5.05 | 6.28 | 1.05 |
| 1260 | Ga–Sb | 2.88 | 2.2 | 4.50 | 4.67 | 0.78 |
| 980 | Ga–La | 3.28 | 2.3 | 4.70 | 1.49 | 0.74 |
| 1120 | Ga–La | 3.33 | 2.3 | 4.45 | 1.28 | 0.64 |
| 1260 | Ga–La | 3.28 | 2.3 | 4.60 | 1.41 | 0.71 |
| 980 | Sb–Sb | 3.68 | 1.7 | 5.35 | 8.42 | 8.42 |
| 1120 | Sb–Sb | 3.78 | 1.5 | 5.35 | 7.85 | 7.85 |
| 1260 | Sb–Sb | 3.28 | 1.5 | 5.35 | 7.80 | 7.80 |
| 980 | Sb–La | 3.28 | 5.8 | 4.50 | 2.27 | 6.82 |
| 1120 | Sb–La | 3.33 | 5.1 | 4.60 | 2.11 | 6.32 |
| 1260 | Sb–La | 3.28 | 4.6 | 4.60 | 2.11 | 6.32 |

### Diffusion

The mean squared displacement of Si, in Å²:

| Time (ps) | 980 K | 1120 K | 1260 K |
| --- | --- | --- | --- |
| 0.1 | 0.27 | 0.33 | 0.40 |
| 0.2 | 0.46 | 0.58 | 0.75 |
| 0.3 | 0.62 | 0.81 | 1.08 |
| 0.4 | 0.77 | 1.00 | 1.38 |
| 0.7 | 1.15 | 1.55 | 2.24 |
| 1.2 | 1.73 | 2.39 | 3.57 |
| 1.9 | 2.49 | 3.52 | 5.38 |
| 3.1 | 3.70 | 5.33 | 8.35 |
| 5.0 | 5.57 | 8.09 | 12.96 |
| 7.5 | 8.02 | 11.55 | 18.98 |
| 10.0 | 10.45 | 14.77 | 24.27 |
| 12.5 | 12.72 | 18.03 | 29.72 |
| 15.0 | 14.90 | 21.38 | 34.75 |
| 17.5 | 17.37 | 24.84 | 39.25 |
| 20.0 | 19.37 | 27.50 | 44.11 |

The mean squared displacement of Cu, in Å²:

| Time (ps) | 980 K | 1120 K | 1260 K |
| --- | --- | --- | --- |
| 0.1 | 0.24 | 0.28 | 0.32 |
| 0.2 | 0.50 | 0.60 | 0.73 |
| 0.3 | 0.70 | 0.87 | 1.10 |
| 0.4 | 0.88 | 1.12 | 1.44 |
| 0.7 | 1.37 | 1.77 | 2.39 |
| 1.2 | 2.07 | 2.79 | 3.88 |
| 1.9 | 2.99 | 4.15 | 5.88 |
| 3.1 | 4.52 | 6.43 | 9.22 |
| 5.0 | 6.78 | 10.05 | 14.44 |
| 7.5 | 9.75 | 14.91 | 21.49 |
| 10.0 | 12.61 | 19.61 | 27.98 |
| 12.5 | 15.36 | 24.41 | 34.68 |
| 15.0 | 18.02 | 29.37 | 42.33 |
| 17.5 | 20.79 | 34.25 | 49.24 |
| 20.0 | 23.35 | 39.03 | 55.78 |

The mean squared displacement of Ga, in Å²:

| Time (ps) | 980 K | 1120 K | 1260 K |
| --- | --- | --- | --- |
| 0.1 | 0.23 | 0.27 | 0.32 |
| 0.2 | 0.51 | 0.61 | 0.74 |
| 0.3 | 0.73 | 0.90 | 1.12 |
| 0.4 | 0.91 | 1.17 | 1.45 |
| 0.7 | 1.35 | 1.83 | 2.31 |
| 1.2 | 1.94 | 2.83 | 3.66 |
| 1.9 | 2.70 | 4.23 | 5.51 |
| 3.1 | 3.95 | 6.57 | 8.60 |
| 5.0 | 5.91 | 10.37 | 13.69 |
| 7.5 | 8.24 | 15.29 | 20.26 |
| 10.0 | 10.46 | 19.54 | 26.77 |
| 12.5 | 12.80 | 22.83 | 31.43 |
| 15.0 | 15.23 | 26.15 | 36.87 |
| 17.5 | 18.39 | 29.44 | 40.20 |
| 20.0 | 21.31 | 33.17 | 47.86 |

The mean squared displacement of Sb, in Å²:

| Time (ps) | 980 K | 1120 K | 1260 K |
| --- | --- | --- | --- |
| 0.1 | 0.15 | 0.17 | 0.20 |
| 0.2 | 0.34 | 0.41 | 0.49 |
| 0.3 | 0.49 | 0.61 | 0.74 |
| 0.4 | 0.60 | 0.77 | 0.96 |
| 0.7 | 0.85 | 1.16 | 1.52 |
| 1.2 | 1.17 | 1.72 | 2.33 |
| 1.9 | 1.56 | 2.42 | 3.43 |
| 3.1 | 2.22 | 3.53 | 5.20 |
| 5.0 | 3.26 | 5.21 | 7.91 |
| 7.5 | 4.67 | 7.47 | 11.66 |
| 10.0 | 6.07 | 9.56 | 15.25 |
| 12.5 | 7.37 | 11.90 | 19.04 |
| 15.0 | 8.73 | 14.64 | 23.25 |
| 17.5 | 9.96 | 16.86 | 26.86 |
| 20.0 | 11.25 | 19.29 | 30.16 |

The mean squared displacement of La, in Å²:

| Time (ps) | 980 K | 1120 K | 1260 K |
| --- | --- | --- | --- |
| 0.1 | 0.13 | 0.15 | 0.18 |
| 0.2 | 0.29 | 0.34 | 0.41 |
| 0.3 | 0.36 | 0.44 | 0.56 |
| 0.4 | 0.43 | 0.54 | 0.69 |
| 0.7 | 0.58 | 0.77 | 1.05 |
| 1.2 | 0.77 | 1.11 | 1.59 |
| 1.9 | 1.01 | 1.55 | 2.28 |
| 3.1 | 1.39 | 2.28 | 3.33 |
| 5.0 | 1.96 | 3.38 | 4.99 |
| 7.5 | 2.76 | 4.82 | 6.91 |
| 10.0 | 3.58 | 6.13 | 8.76 |
| 12.5 | 4.35 | 7.40 | 10.69 |
| 15.0 | 5.11 | 8.57 | 12.70 |
| 17.5 | 5.58 | 9.77 | 14.30 |
| 20.0 | 6.07 | 10.99 | 16.59 |

D is a sixth of the slope between a tenth and four tenths of the run, with an error from resampling the atoms. The table has it in 10⁻⁵ cm²/s, which is a tenth of an Å²/ps.

| Element | 980 K | 1120 K | 1260 K |
| --- | --- | --- | --- |
| Si | 1.53 ± 0.12 | 2.17 ± 0.17 | 3.43 ± 0.28 |
| Cu | 1.83 ± 0.10 | 3.21 ± 0.20 | 4.60 ± 0.32 |
| Ga | 1.69 ± 0.39 | 2.45 ± 0.35 | 3.62 ± 0.47 |
| Sb | 0.88 ± 0.06 | 1.57 ± 0.13 | 2.50 ± 0.19 |
| La | 0.46 ± 0.06 | 0.84 ± 0.12 | 1.27 ± 0.15 |

### Viscosity

The viscosity is V/kT times the integral of a shear stress's correlation with itself. Five independent shear stresses were followed, each in two halves of the run, and the error is the standard error of those ten. The table has the integral in mPa s against its upper limit.

| Limit (ps) | 980 K | 1120 K | 1260 K |
| --- | --- | --- | --- |
| 0.2 | 2.58 ± 0.16 | 2.36 ± 0.07 | 1.86 ± 0.06 |
| 0.4 | 3.50 ± 0.24 | 2.95 ± 0.12 | 2.21 ± 0.14 |
| 0.6 | 4.16 ± 0.27 | 3.41 ± 0.19 | 2.40 ± 0.16 |
| 0.8 | 4.62 ± 0.29 | 3.75 ± 0.27 | 2.43 ± 0.21 |
| 1.0 | 5.08 ± 0.36 | 4.18 ± 0.33 | 2.53 ± 0.25 |
| 1.2 | 5.52 ± 0.46 | 4.44 ± 0.37 | 2.61 ± 0.25 |
| 1.4 | 5.90 ± 0.53 | 4.66 ± 0.44 | 2.57 ± 0.29 |
| 1.6 | 6.27 ± 0.59 | 4.86 ± 0.53 | 2.55 ± 0.31 |
| 1.8 | 6.57 ± 0.62 | 4.92 ± 0.62 | 2.48 ± 0.38 |
| 2.0 | 6.73 ± 0.68 | 5.03 ± 0.67 | 2.45 ± 0.44 |
| 2.2 | 6.82 ± 0.73 | 5.02 ± 0.66 | 2.43 ± 0.47 |
| 2.4 | 6.87 ± 0.77 | 4.96 ± 0.67 | 2.37 ± 0.49 |
| 2.6 | 6.96 ± 0.81 | 4.84 ± 0.69 | 2.46 ± 0.50 |
| 2.8 | 7.00 ± 0.88 | 4.80 ± 0.68 | 2.43 ± 0.54 |
| 3.0 | 6.96 ± 0.93 | 4.69 ± 0.73 | 2.35 ± 0.57 |
| 3.2 | 6.95 ± 0.95 | 4.69 ± 0.77 | 2.33 ± 0.56 |
| 3.4 | 6.93 ± 0.98 | 4.89 ± 0.79 | 2.30 ± 0.57 |
| 3.6 | 6.99 ± 1.03 | 5.11 ± 0.80 | 2.36 ± 0.58 |
| 3.8 | 7.01 ± 1.08 | 5.17 ± 0.84 | 2.40 ± 0.58 |
| 4.0 | 6.96 ± 1.16 | 5.28 ± 0.84 | 2.38 ± 0.59 |

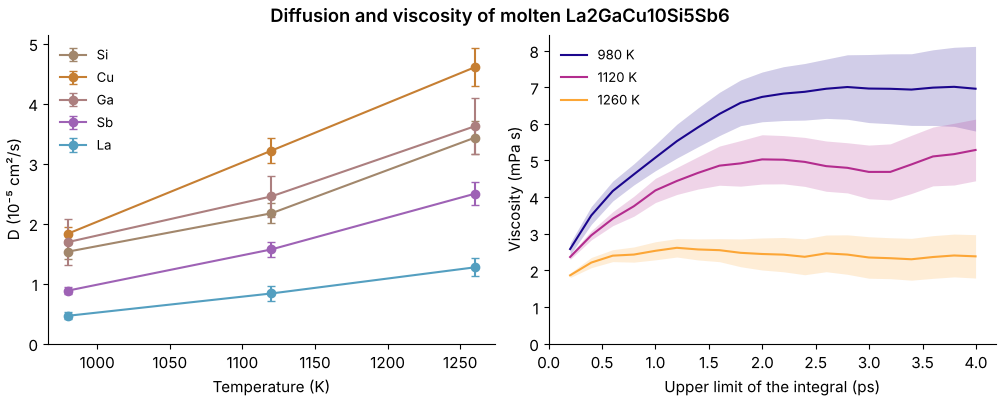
Each element's diffusion coefficient in molten La2GaCu10Si5Sb6 against temperature (left), and the Green–Kubo integral of its shear stress with its standard error (right). Its noise grows with the limit, so a viscosity is read from the first stretch that rises by under 15%, if there is one, and leaves out any later drift.

Noise grows with the limit, so the value taken is the mean over the first stretch, from 0.6, 1, 1.4 or 2 ps to twice that, in which the integral rises by under 15%. Half that stretch's change is added to its error in quadrature. Failing such a stretch the last is used, and gives only a lower limit if the rise is larger than the error. At 980 K it is 6.93 ± 0.92 mPa s, from 2 to 4 ps. At 1120 K it is 4.89 ± 0.63 mPa s, from 1.4 to 2.8 ps. At 1260 K it is 2.49 ± 0.24 mPa s, from 0.6 to 1.2 ps.

## Surface energies, cleavage and equilibrium shape of La₂GaCu₁₀Si₅Sb₆, polymorph F1-2

### Set-up

The slabs are cut from polymorph F1-2, as DFT relaxed it. Miller indices refer to the conventional P1 cell with a = 6.140, b = 8.287 and c = 18.262 Å, α = 90.0°, β = 94.1° and γ = 109.9°.

A face's energy γ is what it costs to make a unit of its area, found from a slab with two faces: γ = (E_slab − N e_crystal)/2A, where the slab has N atoms and A is the area of one side. It sets which faces a crystal shows, where it cleaves, and how much small particles or thin films pay for their surface.

The many faces and cuts are ranked first in PET-MAD, an open machine-learned potential trained on r²SCAN, with the D3 dispersion correction added. The faces tried are the lattice's densest planes and those whose planes of atoms lie furthest apart. Each is cut between every two planes of atoms, through a plane whose atoms can be shared between the two sides, and along the path that breaks the weakest bonds, which needn't be flat. Every slab has the crystal's own composition. The lowest cuts are relaxed with their middle held, first in their own symmetry and then after a random shake of 0.1 Å.

### The ranking in PET-MAD

| Face | Spacing of lattice planes (Å) | Widest empty space between planes of atoms (Å) | Faces of its kind, with their opposites |
| --- | --- | --- | --- |
| (001) | 18.21 | 1.48 | 2 |
| (010) | 7.79 | 0.43 | 2 |
| (0 1 −1) | 7.23 | 0.54 | 2 |
| (011) | 7.09 | 0.54 | 2 |
| (0 1 −2) | 6.00 | 0.48 | 2 |
| (012) | 5.84 | 0.48 | 2 |
| (100) | 5.76 | 0.73 | 2 |
| (1 −1 0) | 5.64 | 0.54 | 2 |
| (1 0 −1) | 5.61 | 0.78 | 2 |
| (−1 1 1) | 5.47 | 0.73 | 2 |
| (1 −4 0) | 2.07 | 1.76 | 2 |
| (103) | 4.03 | 0.84 | 2 |
| (1 0 −3) | 4.34 | 0.81 | 2 |
| (2 0 −3) | 2.68 | 0.78 | 2 |

(1 −4 0) gave no usable slab, being too large or rejected as below.

For the cuts that were relaxed the program returned the following, with energies in J/m². Each relaxation has at most 90 steps, and a shake is kept only if it gains over 0.02 J/m² and 4%. A result is rejected if an atom moves over 3 Å, atoms come too close, the slab swells by 2.4 Å or its surface energy falls below −0.03 J/m², which may also drop a real reconstruction. Broken bonds are counted for one surface cell, whose area is given. A bond's cutoff is put in the widest gap among that pair's distances in the crystal, between 1.15 and 1.4 times the shortest, which gives 3.17 Å for Cu–Cu, 3.03 Å for Cu–Ga, 3.88 Å for Cu–La, 3.29 Å for Cu–Sb, 4.07 Å for Ga–La, 3.38 Å for Ga–Sb, 5.22 Å for La–La, 4.26 Å for La–Sb, 3.75 Å for Sb–Sb, 2.99 Å for Cu–Si, 3.86 Å for La–Si, 3.26 Å for Sb–Si and 3.08 Å for Si–Si.

| Face | Atoms | Area (Å²) | Like sides | Broken bonds | Largest move (Å) | As cut | Relaxed | Shaken |
| --- | --- | --- | --- | --- | --- | --- | --- | --- |
| (100) | 96 | 151.3 | no | 8 La–Sb, 7 Cu–Sb, 12 Sb–Sb, 8 Cu–Si, 13 Cu–Cu, 8 Cu–La, 2 Ga–Sb | 0.74 | 1.140 | 0.942 | 0.942 |
| (001) | 48 | 47.8 | no | 3 Ga–Sb, 2 Ga–La, 3 Cu–Ga, 2 Cu–Cu, 4 Cu–Sb, 6 Sb–Sb, 2 La–Sb | 2.30 | 1.221 | 0.966 | 0.951 |
| (001) | 48 | 47.8 | no | 2 Ga–Sb, 4 Ga–La, 2 Cu–Ga, 2 Cu–Cu, 4 Cu–Sb, 6 Sb–Sb, 2 La–Sb | 0.52 | 1.119 | 0.975 | 0.975 |
| (100) | 192 | 302.7 | no | 8 Ga–Sb, 18 Cu–Sb, 18 Sb–Sb, 18 La–Sb, 16 Cu–Si, 26 Cu–Cu, 16 Cu–La | 1.48 | 1.256 | 0.998 | 0.998 |
| (100) | 96 | 151.3 | no | 4 Ga–Sb, 9 Cu–Sb, 9 Sb–Sb, 9 La–Sb, 8 Cu–Si, 13 Cu–Cu, 8 Cu–La | 1.48 | 1.256 | 0.998 | 0.998 |
| (001) | 48 | 47.8 | no | 8 Sb–Sb, 10 Cu–Sb, 2 Cu–Cu, 2 Cu–Ga | 0.56 | 1.211 | 1.037 | 1.037 |
| (1 0 −1) | 96 | 155.2 | no | 12 Sb–Sb, 12 Cu–Sb, 1 Cu–Cu, 9 Cu–La, 8 La–Sb, 2 Ga–Sb, 4 Si–Si | 0.48 | 1.155 | 1.037 | 1.038 |
| (001) | 96 | 95.7 | no | 6 Ga–Sb, 4 Ga–La, 6 Cu–Ga, 4 Cu–Cu, 8 Cu–Sb, 12 Sb–Sb, 4 La–Sb | 0.72 | 1.220 | 1.051 | 1.051 |
| (100) | 96 | 151.3 | no | 2 Ga–Sb, 10 Sb–Sb, 12 Cu–Sb, 10 La–Sb, 10 Cu–La, 3 Cu–Cu, 1 Cu–Si, 4 Si–Si | 0.72 | 1.242 | 1.055 | 1.055 |
| (1 0 −1) | 192 | 310.4 | no | 20 Cu–Sb, 2 Sb–Si, 22 La–Sb, 22 Sb–Sb, 2 Cu–Cu, 18 Cu–La, 4 Ga–Sb, 8 Si–Si | 1.13 | 1.231 | 1.071 | 1.071 |
| (1 0 −1) | 96 | 155.2 | no | 10 Cu–Sb, 1 Sb–Si, 11 La–Sb, 11 Sb–Sb, 1 Cu–Cu, 9 Cu–La, 2 Ga–Sb, 4 Si–Si | 1.13 | 1.231 | 1.071 | 1.071 |
| (1 0 −1) | 192 | 310.4 | no | 20 Cu–Sb, 2 Sb–Si, 22 La–Sb, 22 Sb–Sb, 2 Cu–Cu, 18 Cu–La, 4 Ga–Sb, 8 Si–Si | 1.16 | 1.233 | 1.073 | 1.073 |
| (2 0 −3) | 192 | 325.0 | no | 4 Cu–Cu, 34 Cu–Sb, 18 Cu–La, 4 Cu–Ga, 8 Si–Si, 18 Sb–Sb, 14 La–Sb, 2 Ga–Sb | 0.64 | 1.230 | 1.114 | 1.114 |
| (1 −1 0) | 96 | 154.5 | no | 10 Cu–Sb, 1 Sb–Si, 9 La–Sb, 6 Sb–Sb, 4 Si–Si, 7 Cu–Si, 7 Cu–Cu, 5 Cu–La, 2 La–Si, 3 La–La, 1 Ga–La, 2 Ga–Sb | 2.51 | 1.427 | 1.115 | 1.115 |
| (1 −1 0) | 96 | 154.5 | no | 4 Si–Si, 7 Cu–Si, 7 Cu–Cu, 12 Cu–Sb, 5 Cu–La, 2 La–Si, 3 La–La, 1 Ga–La, 8 La–Sb, 5 Sb–Sb, 2 Ga–Sb | 2.40 | 1.396 | 1.116 | 1.116 |
| (1 −1 0) | 192 | 309.0 | no | 7 Si–Si, 16 Cu–Si, 16 Cu–Cu, 23 Cu–Sb, 1 Cu–Ga, 10 Cu–La, 4 La–Si, 6 La–La, 2 Ga–La, 16 La–Sb, 10 Sb–Sb, 4 Ga–Sb | 2.59 | 1.406 | 1.122 | 1.121 |
| (1 −1 0) | 192 | 309.0 | no | 7 Si–Si, 16 Cu–Si, 22 Cu–Sb, 1 Sb–Si, 17 La–Sb, 11 Sb–Sb, 14 Cu–Cu, 10 Cu–La, 4 La–Si, 6 La–La, 2 Ga–La, 4 Ga–Sb | 2.51 | 1.414 | 1.125 | 1.125 |
| (−1 1 1) | 192 | 318.4 | no | 26 Cu–Sb, 12 Cu–Cu, 14 Cu–Si, 8 Si–Si, 14 Cu–La, 4 Ga–Sb, 10 Sb–Sb, 16 La–Sb, 2 Sb–Si, 4 La–La, 4 La–Si, 2 Ga–La | 1.63 | 1.393 | 1.148 | 1.148 |
| (−1 1 1) | 96 | 159.2 | no | 13 Cu–Sb, 6 Cu–Cu, 7 Cu–Si, 4 Si–Si, 7 Cu–La, 2 Ga–Sb, 5 Sb–Sb, 8 La–Sb, 1 Sb–Si, 2 La–La, 2 La–Si, 1 Ga–La | 1.63 | 1.393 | 1.148 | 1.148 |
| (011) | 96 | 122.8 | no | 7 Cu–Sb, 6 Cu–Cu, 7 Cu–Si, 1 Cu–Ga, 6 La–Sb, 4 Cu–La, 1 Ga–La, 3 La–La, 2 La–Si, 2 Si–Si, 5 Sb–Sb, 1 Ga–Sb | 1.75 | 1.369 | 1.150 | 1.150 |
| (1 −1 0) | 192 | 309.0 | no | 7 Si–Si, 16 Cu–Si, 16 Cu–Cu, 23 Cu–Sb, 1 Cu–Ga, 10 Cu–La, 4 La–Si, 6 La–La, 2 Ga–La, 16 La–Sb, 10 Sb–Sb, 4 Ga–Sb | 2.38 | 1.406 | 1.151 | 1.138 |
| (1 0 −1) | 96 | 155.2 | no | 8 Cu–Sb, 2 Sb–Si, 14 La–Sb, 10 Sb–Sb, 1 Cu–Cu, 9 Cu–La, 2 Ga–Sb, 4 Si–Si | 0.55 | 1.346 | 1.156 | 1.156 |
| (011) | 192 | 245.6 | no | 14 Cu–Sb, 12 Cu–Cu, 15 Cu–Si, 1 Cu–Ga, 12 La–Sb, 8 Cu–La, 2 Ga–La, 6 La–La, 4 La–Si, 4 Si–Si, 10 Sb–Sb, 2 Ga–Sb | 1.83 | 1.379 | 1.161 | 1.161 |
| (011) | 192 | 245.6 | no | 14 Cu–Sb, 12 Cu–Cu, 15 Cu–Si, 1 Cu–Ga, 12 La–Sb, 8 Cu–La, 2 Ga–La, 6 La–La, 4 La–Si, 4 Si–Si, 10 Sb–Sb, 2 Ga–Sb | 1.75 | 1.379 | 1.163 | 1.163 |
| (−1 1 1) | 96 | 159.2 | no | 4 Si–Si, 7 Cu–Si, 6 Cu–Cu, 13 Cu–Sb, 7 Cu–La, 2 Ga–Sb, 5 Sb–Sb, 8 La–Sb, 1 Sb–Si, 2 La–La, 2 La–Si, 1 Ga–La | 1.43 | 1.389 | 1.165 | 1.165 |
| (012) | 96 | 149.1 | no | 7 Cu–Cu, 12 Cu–Sb, 8 Cu–Si, 5 Cu–La, 1 Cu–Ga, 2 Si–Si, 5 Sb–Sb, 6 La–Sb, 1 Ga–Sb, 2 La–Si, 3 La–La, 1 Ga–La | 0.48 | 1.305 | 1.166 | 1.166 |
| (0 1 −1) | 96 | 120.5 | no | 7 Sb–Sb, 9 Cu–Sb, 6 La–Sb, 3 La–La, 4 Cu–La, 2 La–Si, 5 Cu–Cu, 6 Cu–Si, 2 Ga–Sb, 3 Si–Si, 1 Ga–La | 1.67 | 1.417 | 1.169 | 1.169 |
| (010) | 96 | 111.9 | no | 7 Cu–Cu, 8 Cu–Sb, 7 Cu–Si, 5 La–Sb, 4 Sb–Sb, 1 Sb–Si, 2 Cu–La, 2 Ga–Sb, 2 Si–Si, 2 La–La, 2 La–Si, 1 Ga–La | 2.35 | 1.453 | 1.173 | 1.173 |
| (−1 1 1) | 96 | 159.2 | no | 5 Cu–Si, 5 Si–Si, 7 Cu–Cu, 13 Cu–Sb, 5 Sb–Sb, 2 Ga–Sb, 8 La–Sb, 7 Cu–La, 1 Sb–Si, 2 La–La, 2 La–Si, 1 Ga–La | 1.65 | 1.414 | 1.176 | 1.175 |
| (012) | 192 | 298.2 | no | 14 Cu–Cu, 22 Cu–Sb, 18 Cu–Si, 10 Cu–La, 2 Cu–Ga, 4 Si–Si, 10 Sb–Sb, 12 La–Sb, 2 Ga–Sb, 4 La–Si, 6 La–La, 2 Ga–La | 0.62 | 1.320 | 1.177 | 1.177 |
| (012) | 192 | 298.2 | no | 22 Cu–Sb, 14 Cu–Cu, 18 Cu–Si, 10 Cu–La, 2 Cu–Ga, 4 Si–Si, 10 Sb–Sb, 12 La–Sb, 2 Ga–Sb, 4 La–Si, 6 La–La, 2 Ga–La | 0.47 | 1.320 | 1.178 | 1.178 |
| (012) | 192 | 298.2 | no | 14 Cu–Cu, 22 Cu–Sb, 18 Cu–Si, 10 Cu–La, 2 Cu–Ga, 4 Si–Si, 10 Sb–Sb, 12 La–Sb, 2 Ga–Sb, 4 La–Si, 6 La–La, 2 Ga–La | 0.48 | 1.320 | 1.178 | 1.178 |
| (1 0 −3) | 144 | 200.5 | no | 5 Cu–Cu, 11 Cu–La, 22 Cu–Si, 16 Cu–Sb, 12 Sb–Sb, 12 La–Sb, 4 Ga–La, 2 Ga–Sb | 1.91 | 1.456 | 1.178 | 1.178 |
| (011) | 96 | 122.8 | no | 6 La–Sb, 4 Cu–La, 1 Ga–La, 3 La–La, 2 La–Si, 2 Si–Si, 8 Cu–Si, 7 Cu–Sb, 6 Cu–Cu, 5 Sb–Sb, 1 Ga–Sb | 0.97 | 1.389 | 1.179 | 1.179 |
| (−1 1 1) | 96 | 159.2 | no | 5 Si–Si, 5 Cu–Si, 6 Cu–Cu, 13 Cu–Sb, 7 Cu–La, 2 Ga–Sb, 5 Sb–Sb, 8 La–Sb, 1 Sb–Si, 2 La–La, 2 La–Si, 1 Ga–La | 1.47 | 1.392 | 1.182 | 1.182 |
| (011) | 96 | 122.8 | no | 7 Cu–Si, 2 La–Si, 6 La–Sb, 5 Sb–Sb, 9 Cu–Sb, 6 Cu–Cu, 4 Cu–La, 2 La–La, 1 Ga–Sb, 2 Si–Si, 1 Ga–La | 0.67 | 1.381 | 1.195 | 1.195 |
| (010) | 96 | 111.9 | no | 6 Cu–Cu, 10 Cu–Sb, 3 Cu–La, 5 Cu–Si, 2 La–Si, 5 La–Sb, 4 Sb–Sb, 3 Si–Si, 1 Ga–Sb, 1 Ga–La, 2 La–La | 2.52 | 1.485 | 1.198 | 1.198 |
| (0 1 −1) | 96 | 120.5 | no | 7 Sb–Sb, 9 Cu–Sb, 8 La–Sb, 5 Cu–Cu, 5 Cu–Si, 4 Cu–La, 2 Ga–Sb, 3 Si–Si, 1 Sb–Si, 2 La–La, 1 Ga–La, 2 La–Si | 1.58 | 1.495 | 1.203 | 1.203 |
| (0 1 −2) | 96 | 145.3 | no | 10 Cu–Si, 11 Cu–Sb, 7 Cu–Cu, 7 Cu–La, 1 Cu–Ga, 6 Sb–Sb, 2 Ga–Sb, 7 La–Sb, 2 Si–Si, 2 La–Si, 3 La–La, 1 Ga–La | 0.72 | 1.413 | 1.209 | 1.209 |
| (2 0 −3) | 192 | 325.0 | no | 2 Cu–Cu, 17 Cu–Sb, 21 Cu–La, 8 Si–Si, 22 Sb–Sb, 26 La–Sb, 4 Ga–Sb, 4 Sb–Si, 2 La–La, 4 La–Si | 0.60 | 1.340 | 1.211 | 1.211 |
| (0 1 −1) | 96 | 120.5 | no | 5 Sb–Sb, 9 Cu–Sb, 6 La–Sb, 6 Cu–Cu, 7 Cu–Si, 1 Ga–Sb, 1 Ga–La, 2 Cu–Ga, 5 Cu–La, 3 La–La, 2 La–Si, 2 Si–Si | 1.29 | 1.478 | 1.211 | 1.211 |
| (1 0 −1) | 96 | 155.2 | no | 10 Cu–Sb, 18 La–Sb, 10 Sb–Sb, 2 Sb–Si, 1 Cu–Cu, 9 Cu–La, 2 Ga–Sb, 4 Si–Si | 1.44 | 1.496 | 1.211 | 1.211 |
| (1 0 −3) | 144 | 200.5 | no | 14 La–Sb, 11 Cu–La, 3 La–La, 2 La–Si, 4 Si–Si, 1 Cu–Si, 5 Cu–Cu, 22 Cu–Sb, 4 Sb–Sb, 2 Sb–Si, 4 Cu–Ga | 1.63 | 1.458 | 1.212 | 1.212 |
| (0 1 −2) | 96 | 145.3 | no | 5 Cu–Cu, 14 Cu–Si, 9 Cu–Sb, 2 Ga–Sb, 7 Sb–Sb, 6 La–Sb, 2 Si–Si, 2 La–Si, 3 La–La, 4 Cu–La, 1 Ga–La | 0.86 | 1.382 | 1.213 | 1.213 |
| (010) | 96 | 111.9 | no | 5 La–Sb, 4 Sb–Sb, 1 Sb–Si, 8 Cu–Sb, 2 Ga–Sb, 5 Cu–Cu, 3 Cu–La, 5 Cu–Si, 2 La–La, 2 La–Si, 3 Si–Si, 1 Ga–La | 1.06 | 1.449 | 1.222 | 1.222 |
| (010) | 96 | 111.9 | no | 5 Sb–Sb, 9 Cu–Sb, 1 Ga–Sb, 6 La–Sb, 6 Cu–Cu, 3 Cu–La, 5 Cu–Si, 2 La–Si, 3 Si–Si, 1 Ga–La, 2 La–La | 1.15 | 1.492 | 1.223 | 1.223 |
| (0 1 −2) | 192 | 290.5 | no | 22 Cu–Si, 22 Cu–Sb, 12 Cu–Cu, 12 Sb–Sb, 4 Ga–Sb, 14 La–Sb, 12 Cu–La, 4 Si–Si, 4 La–Si, 6 La–La, 2 Ga–La | 0.66 | 1.404 | 1.234 | 1.234 |
| (0 1 −2) | 96 | 145.3 | no | 11 Cu–Si, 11 Cu–Sb, 6 Cu–Cu, 6 Sb–Sb, 2 Ga–Sb, 7 La–Sb, 6 Cu–La, 2 Si–Si, 2 La–Si, 3 La–La, 1 Ga–La | 0.66 | 1.404 | 1.234 | 1.234 |
| (001) | 48 | 47.8 | no | 10 La–Sb, 3 Cu–La, 1 Cu–Sb, 2 Sb–Sb | 0.37 | 1.436 | 1.242 | 1.242 |
| (0 1 −1) | 192 | 241.0 | no | 11 Cu–Cu, 20 Cu–Sb, 9 Cu–La, 15 Cu–Si, 1 Cu–Ga, 8 Sb–Sb, 12 La–Sb, 6 La–La, 4 La–Si, 4 Si–Si, 4 Ga–Sb, 2 Ga–La | 2.28 | 1.508 | 1.244 | 1.243 |
| (2 0 −3) | 192 | 325.0 | no | 24 Sb–Sb, 24 Cu–Sb, 16 Si–Si, 8 Cu–Si, 2 Cu–Cu, 16 La–Sb, 4 Ga–Sb, 18 Cu–La | 2.02 | 1.351 | 1.250 (cut to 40 steps, as more were rejected) | rejected |
| (0 1 −1) | 96 | 120.5 | no | 10 Cu–Sb, 5 Cu–Cu, 8 Cu–Si, 6 La–Sb, 3 La–La, 4 Cu–La, 2 La–Si, 2 Si–Si, 2 Ga–Sb, 5 Sb–Sb, 1 Ga–La | 1.48 | 1.497 | 1.251 | 1.251 |
| (100) | 96 | 151.3 | no | 11 Cu–Sb, 2 Sb–Si, 16 La–Sb, 12 Sb–Sb, 1 Cu–Cu, 10 Cu–La, 2 Ga–Sb, 4 Si–Si | 0.86 | 1.475 | 1.260 | 1.260 |
| (010) | 96 | 111.9 | no | 4 Sb–Sb, 9 Cu–Sb, 5 La–Sb, 7 Cu–Cu, 7 Cu–Si, 1 Sb–Si, 2 Ga–Sb, 3 Cu–La, 2 Si–Si, 2 La–La, 2 La–Si, 1 Ga–La | 1.23 | 1.475 | 1.261 | 1.261 |
| (103) | 144 | 216.3 | no | 7 Cu–Cu, 15 Cu–Sb, 19 Cu–Si, 14 La–Sb, 6 Sb–Sb, 2 Sb–Si, 6 Ga–Sb, 2 Cu–Ga, 7 Cu–La, 2 La–La, 4 La–Si | 2.66 | 1.509 | 1.276 | 1.276 |
| (2 0 −3) | 192 | 325.0 | no | 21 Cu–Sb, 34 La–Sb, 22 Sb–Sb, 2 Cu–Cu, 21 Cu–La, 8 Si–Si, 4 Ga–Sb, 4 Sb–Si, 2 La–La, 4 La–Si | 1.41 | 1.458 | 1.281 | 1.281 |
| (1 0 −3) | 144 | 200.5 | no | 1 Cu–Cu, 10 Cu–Sb, 15 Cu–La, 22 La–Sb, 14 Sb–Sb, 4 Si–Si, 2 Ga–Sb, 2 La–La, 4 La–Si, 2 Sb–Si | 0.56 | 1.460 | 1.299 | 1.299 |
| (103) | 144 | 216.3 | no | 11 Cu–Cu, 15 Cu–Si, 13 Cu–Sb, 6 Sb–Sb, 16 La–Sb, 3 Si–Si, 2 Sb–Si, 6 Ga–Sb, 2 Cu–Ga, 7 Cu–La, 2 La–La, 4 La–Si | 1.50 | 1.567 | 1.330 | 1.330 |
| (012) | 96 | 149.1 | no | 7 Cu–Si, 2 La–Si, 16 La–Sb, 7 Cu–La, 3 La–La, 7 Sb–Sb, 8 Cu–Sb, 1 Ga–La, 6 Cu–Cu, 1 Cu–Ga, 2 Si–Si, 1 Ga–Sb | 1.83 | 1.580 | 1.379 | 1.379 |
| (012) | 96 | 149.1 | no | 7 Cu–Si, 2 La–Si, 16 La–Sb, 7 Cu–La, 2 La–La, 7 Sb–Sb, 10 Cu–Sb, 6 Cu–Cu, 1 Ga–Sb, 1 Ga–La, 2 Si–Si | 0.88 | 1.583 | 1.411 | 1.411 |

A face's best cut is its lowest, though a tie within 5% goes to one with like sides, and then to the one with fewest atoms. The whole ranking took 19 minutes on a machine with 16 CPU cores.

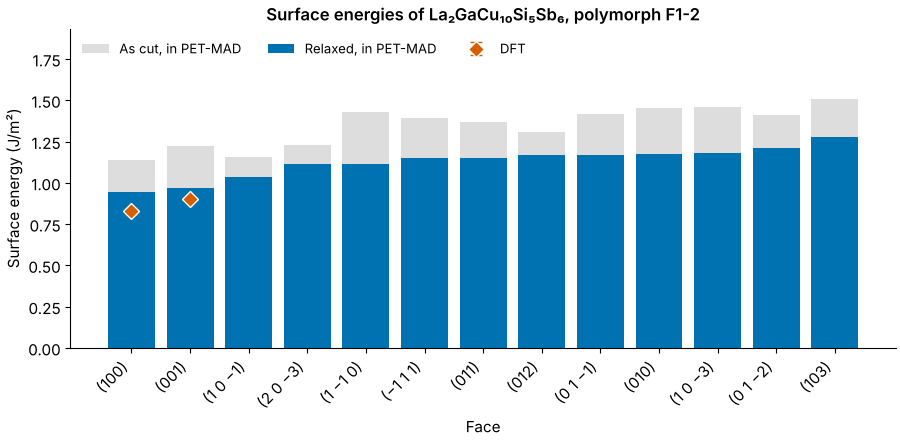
The energy of each face's best cut, before and after relaxing in PET-MAD, and in DFT for the faces that were run there, with their numerical errors where those are larger than the markers.

### The equilibrium shape

By Wulff's construction, the shape of least surface energy for its volume has each face at a distance from the centre in proportion to its γ. A face whose plane lies outside the others' doesn't appear. Where a slab's sides differ, both get their mean energy.

| Face | γ (J/m²) | Share of the area |
| --- | --- | --- |
| (100) | 0.942 | 20% |
| (001) | 0.966 | 24% |
| (1 0 −1) | 1.037 | 5% |
| (2 0 −3) | 1.114 | none |
| (1 −1 0) | 1.115 | 11% |
| (−1 1 1) | 1.148 | 7% |
| (011) | 1.150 | 7% |
| (012) | 1.166 | 5% |
| (0 1 −1) | 1.169 | 8% |
| (010) | 1.173 | 6% |
| (1 0 −3) | 1.178 | 3% |
| (0 1 −2) | 1.209 | 4% |
| (103) | 1.276 | 1% |

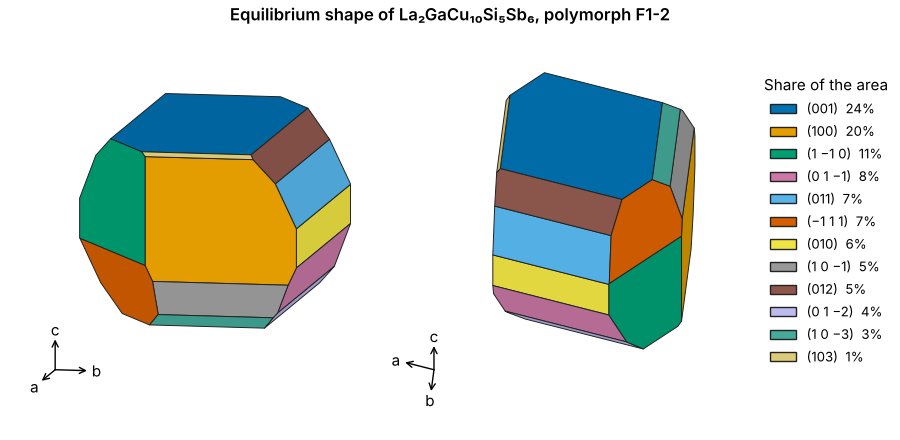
The equilibrium shape by Wulff's construction from PET-MAD's surface energies, seen from two directions. Faces that symmetry makes equal share a colour with their opposites, and the arrows are the cell's edges. It lacks (1 −4 0), which gave no usable slab.

The mean over the area is Σ share × γ = 1.063 J/m², and the faces' spread about it is 9% of that. With the distances in units of γ, the shape has an area of 19.2 and a volume of 6.802, so its shape factor A/V^(2/3) is 5.35, against (36π)^(1/3) = 4.84 for a sphere. The crystal has 18.15 Å³ an atom, so a particle whose volume is that of a cube of side L has a surface energy per atom of 66.35 meV/Å² × 5.35 × 18.15 Å³/L, which is 129 meV for 5 nm, 32 meV for 20 nm and 6 meV for 100 nm.

### Slabs in DFT

The faces (100) and (001) are calculated in r²SCAN+rVV10, in VASP with a 600 eV cutoff. As it is calculated here, without spin or U, the crystal is a metal, so its levels are smeared by a Gaussian of 0.1 eV, and the energies used are energy(sigma->0). Each run starts from PET-MAD's slab. After each DFT point, the next geometry is the least of PET-MAD's energy with its slope corrected to DFT's forces, within 0.2 Å.

#### The (100) face

The slab has 96 atoms in 2 repeats of the crystal, and as cut is 10.8 Å thick between its outermost atoms, with 15.6 Å of vacuum. Its surface cell is 8.287 by 18.262 Å at 90.0°, with an area of 151.33 Å², and its k-mesh is 4×2×1. The cut breaks 8 La–Sb bonds, 7 Cu–Sb bonds, 12 Sb–Sb bonds, 8 Cu–Si bonds, 13 Cu–Cu bonds, 8 Cu–La bonds and 2 Ga–Sb bonds in each surface cell. For speed the projectors are applied in real space, here and in the crystal's run. Its two sides differ, so a dipole correction is applied, and the energy is the mean of the two. The 39 atoms nearest the middle are held.

The crystal itself is calculated first, in a cell with the same surface vectors and a 4×2×6 mesh, so that errors of the mesh cancel. VASP printed:

```
  FREE ENERGIE OF THE ION-ELECTRON SYSTEM (eV)
  ---------------------------------------------------
  free  energy   TOTEN  =      -749.91221146 eV

  energy  without entropy=     -749.84831550  energy(sigma->0) =     -749.88026348

 POSITION                                       TOTAL-FORCE (eV/Angst)
 -----------------------------------------------------------------------------------
      2.04302     10.81177      3.95974         0.021239     -0.068266     -0.008159
      6.18793     11.03890      1.50714        -0.002938      0.007766      0.005280
      4.10753      0.38309      2.83905         0.001813     -0.009277      0.049565
      4.11092      9.65512      1.33284         0.030920     -0.082716      0.071098
      4.09553      9.30240      3.75140        -0.012363      0.025413      0.027109
      6.17708     10.66921      3.89263         0.012347     -0.062287     -0.023338
      2.05990     11.08276      1.54063         0.023226     -0.042975      0.055598
     -0.02715      0.31116      2.77449         0.015330     -0.019840      0.034919
      0.00283      9.65445      1.30973        -0.127144     -0.075164      0.191715
     -0.02406      9.29959      3.73343         0.026193      0.023909      0.004237
      4.10953      6.86718      4.05836         0.008410     -0.029430     -0.007107
      4.11476      5.24285      2.06117         0.004381      0.027208     -0.001842
      6.17508      8.83192      0.42628         0.006715      0.016389     -0.048073
      4.13369     17.47825      0.79928         0.006688      0.022119     -0.003371
      6.18601      1.00470      1.84736        -0.019019      0.005292     -0.004788
      4.12324      2.66547      2.59819         0.011127      0.018552     -0.031387
      4.12322     11.53159      4.90700        -0.031676      0.040122     -0.003461
      4.12528     12.08083      0.65853         0.009764     -0.019529     -0.013695
      2.03551      8.34344      4.65994         0.003097     -0.008801      0.021922
      6.21005     13.45809      1.35242        -0.013605      0.000549     -0.021796
     -0.02810      6.87118      4.04192        -0.004039     -0.035886     -0.007650
      6.18329     12.98860      4.34511        -0.009897      0.022982      0.007021
     -0.02022      5.24512      2.04718        -0.009779      0.027745      0.024515
      2.07352      8.83935      0.41229        -0.005904      0.022397     -0.035568
      2.04020      1.01478      1.85096         0.006326      0.007694     -0.025809
     -0.02117      2.62036      2.58498        -0.022280      0.029134     -0.000912
     -0.04372     11.50210      4.88939         0.017982      0.066686     -0.011097
     -0.01741     12.06781      0.73824        -0.008786      0.015994     -0.025021
      6.17292      8.29725      4.76377         0.052449      0.083991     -0.309186
      2.05202     13.49318      1.18411        -0.027038      0.040385     -0.004149
      4.11166      4.25247      4.36474        -0.015492      0.029644     -0.026260
     -0.01657      4.24480      4.33172         0.004560      0.027699     -0.012257
      3.95138     13.60332      3.18351         0.011871      0.023561      0.010370
      2.03654      5.66753      5.39391         0.020848      0.161779     -0.003059
      6.19483      3.64601      1.41029         0.000771     -0.042126     -0.002493
      4.17680     14.88932      0.36386         0.023079     -0.046406     -0.000851
      6.18429      6.95895      2.28380        -0.008631     -0.025198      0.017760
      4.24007     17.51981      5.26415        -0.036948      0.007274      0.015654
      0.12239     13.55692      3.14398        -0.036711      0.008353      0.013328
      6.19500      5.66224      5.39101        -0.002188      0.013777     -0.018418
      2.05248      3.63167      1.40681         0.017361      0.037056      0.008215
      2.05279      6.95118      2.25773         0.004816     -0.013752      0.056190
     -0.03983     15.13102      0.50652         0.012477     -0.070244      0.027629
     -0.15656     17.54272      5.28560         0.026288      0.032291     -0.002082
      2.01095     16.23798      2.99802         0.112522     -0.017490     -0.007900
      2.04296      1.85864      4.91223         0.018758     -0.174021     -0.001562
      6.20683     16.16936      2.97706        -0.105584     -0.009441      0.023808
      6.19586      1.88570      4.91662        -0.011340      0.007084     -0.004641
 -----------------------------------------------------------------------------------
    total drift:                                0.016018     -0.026274     -0.006478
```

Its 48 atoms have −749.8803 eV, or −15.62251 eV each, and its largest force is 0.325 eV/Å. Those leftover forces are taken off the slab's, and the work that they do is added back to its energy, so that only the face moves the atoms.

The slab's point 1:

```
       N       E                     dE             d eps       ncg     rms          rms(c)
DAV:   1    -0.148425549312E+04   -0.14843E+04   -0.17108E-01 11295   0.323E+00    0.190E+00
DAV:   2    -0.148423072964E+04    0.24763E-01   -0.87737E-02 12525   0.289E+00    0.607E-01
DAV:   3    -0.148422820560E+04    0.25240E-02   -0.13581E-02 10800   0.120E+00    0.242E-01
DAV:   4    -0.148422799788E+04    0.20772E-03   -0.53994E-03 10530   0.555E-01    0.142E-01
DAV:   5    -0.148422815117E+04   -0.15330E-03   -0.20639E-03 11595   0.176E-01    0.885E-02
DAV:   6    -0.148422813197E+04    0.19208E-04   -0.19857E-04  8250   0.111E-01    0.825E-02
DAV:   7    -0.148422814386E+04   -0.11898E-04   -0.49879E-05  6030   0.645E-02    0.946E-02
DAV:   8    -0.148422809052E+04    0.53342E-04   -0.41934E-05  5730   0.936E-02    0.725E-02
DAV:   9    -0.148422810747E+04   -0.16944E-04   -0.43997E-04 10695   0.830E-02    0.770E-02
DAV:  10    -0.148422809712E+04    0.10351E-04   -0.54969E-05  5985   0.694E-02
   1 F= -.14842281E+04 E0= -.14841706E+04  d E =-.115006E+00

  FREE ENERGIE OF THE ION-ELECTRON SYSTEM (eV)
  ---------------------------------------------------
  free  energy   TOTEN  =     -1484.22809712 eV

  energy  without entropy=    -1484.11309101  energy(sigma->0) =    -1484.17059406

 dipolmoment           0.000000      0.000000     -0.144124 electrons x Angstroem

 POSITION                                       TOTAL-FORCE (eV/Angst)
 -----------------------------------------------------------------------------------
     -0.00420      9.69927      8.79755        -0.143810      0.037786      0.163178
      4.11902      9.69106      8.83384         0.045892      0.016920      0.044247
      6.19599     11.10716      9.02939         0.023575     -0.117566     -0.092572
      2.03769     11.13341      9.06325         0.030579     -0.155112     -0.017607
      8.25291      0.38849     10.18646         0.031411     -0.082115      0.030144
      4.10921      0.46081     10.18278         0.001990     -0.007487      0.168375
      8.26246      9.29959     11.18957         0.031960      0.124216      0.068683
      4.09553      9.30240     11.20754        -0.009479      0.100802      0.157652
      6.17708     10.66921     11.34876         0.055029     -0.337685      0.056419
      2.04302     10.81177     11.41588        -0.017968     -0.370384      0.141746
      6.20121      9.21765     14.52365        -0.173879     -0.214641      0.050395
      2.02278      9.21833     14.54675         0.058707     -0.242796     -0.052708
      4.09979     10.60210     14.72106        -0.004109     -0.061419      0.208591
      8.25828     10.64596     14.75454         0.017426     -0.171240     -0.017851
      6.14080     18.25023     16.02718         0.053619      0.098148     -0.043775
      2.03903      0.01659     16.04672        -0.033757      0.034686     -0.045146
      6.17510      8.69943     16.88178         0.040050      0.064321      0.056284
      2.00134      8.70532     16.90348         0.015807      0.077334      0.103296
      4.08599      9.99751     17.12351         0.008454     -0.017080      0.025770
      8.22581     10.27132     17.12900         0.062279     -0.075289      0.083122
      2.06239      8.88971      8.24377         0.004301     -0.078289     -0.007370
      6.19637      8.87681      8.25574         0.002465     -0.062396     -0.004653
      4.11968     12.13025      8.60158         0.009736     -0.035730     -0.001220
      8.26083     12.15338      8.52112        -0.005467     -0.046455      0.080654
      4.13953     17.06836      8.64812        -0.021805      0.042356     -0.138404
      2.06492     13.49367      8.87301        -0.009276      0.079302     -0.117749
      6.19193     13.47013      9.09960        -0.033015     -0.030949     -0.087142
      6.19232      1.29032      9.57066         0.004052     -0.036497      0.024712
      2.03058      1.29154      9.56942        -0.014589     -0.014513     -0.020308
      8.26051      5.13609      9.46016        -0.000891      0.034974     -0.055629
      4.10114      5.14600      9.47634         0.026144      0.019933     -0.075928
      8.26031      2.71496      9.95170        -0.015443     -0.071756     -0.015851
      4.11292      2.75306      9.96549         0.016203     -0.071993     -0.049670
      8.25842      6.87118     11.49806        -0.025421      0.051458     -0.222456
      4.10953      6.86717     11.51449         0.003104      0.028776     -0.246045
      6.18329     12.98860     11.80125        -0.005635     -0.039105      0.158491
      2.03551      8.34344     12.11607         0.002413     -0.101566     -0.121884
      6.17292      8.29725     12.21990         0.051086      0.049712     -0.386384
      8.24280     11.50210     12.34553         0.024392      0.032034      0.046985
      4.12322     11.53159     12.36313        -0.052116      0.062625      0.055586
      8.27190      8.40255     13.62620        -0.007507     -0.050520     -0.084386
      4.08694      8.39512     13.64020         0.007415     -0.125774     -0.122220
      2.03714     11.64403     13.87245        -0.039988     -0.019192     -0.034401
      6.18097     11.63101     13.95216         0.045046      0.061491      0.015797
      2.04555     17.04146     14.01320         0.045664      0.154298     -0.003122
      8.25040     13.05638     14.39802        -0.005734      0.002539      0.195325
      4.12191     13.02130     14.56633         0.020925      0.174234     -0.449255
      4.09787      0.56790     15.06127         0.027066      0.107403     -0.418509
      8.23858      0.57798     15.06488        -0.008653      0.160826     -0.318563
      6.17816      4.80832     15.26109         0.148338     -0.097817      0.148136
      2.02662      4.80605     15.27509        -0.130227     -0.104025      0.102037
      6.17428      2.31813     15.86099        -0.017085     -0.022875     -0.008502
      2.04208      2.33448     15.87256         0.006064     -0.071839     -0.050081
      6.19281      6.36758     17.30674         0.026960      0.041535     -0.061068
      1.99343      6.36275     17.31958        -0.009823      0.054552     -0.069882
      4.09264     12.25888     16.87855        -0.002120      0.034987      0.081344
      8.23329      7.82776     17.68275        -0.003954     -0.044088      0.102512
      4.08474      7.67408     17.68749         0.030488      0.048163     -0.096672
      6.12764     10.98784     17.63666        -0.035514      0.011908     -0.003983
      2.04075     11.02974     17.58475         0.000825     -0.028407      0.021539
      8.26995      4.24480     11.78786         0.005593     -0.010934     -0.149910
      4.11166      4.25247     11.82088        -0.019582     -0.022159     -0.175857
      6.16970      3.95708     17.68339         0.010257      0.053313      0.242235
      2.05272      3.95427     17.70459        -0.014722      0.059322      0.248611
      4.20241     14.70100      7.82515        -0.064447     -0.149654      0.021589
      8.22298     14.75975      8.01103         0.040054     -0.087213      0.112536
      2.04341      3.71060      8.51582        -0.011775      0.011905      0.032074
      6.18628      3.72766      8.53111        -0.015394     -0.016695     -0.006212
      2.03802      6.70545      9.54250        -0.017471      0.171063     -0.067448
      6.18135      6.69837      9.55808         0.018299      0.164931     -0.067591
      0.16518     13.74169     10.84366        -0.106530      0.068186      0.004321
      3.94980     13.79461     10.79664         0.099508      0.076166     -0.041416
      4.24007     17.51981     12.72029        -0.059186      0.296715     -0.114915
      8.12996     17.54272     12.74174         0.070771      0.361249     -0.001155
      6.19500      5.66224     12.84715         0.019310      0.176208     -0.197270
      2.03654      5.66753     12.85005        -0.012620      0.326617     -0.218810
      2.08867     14.45252     13.57778        -0.034358      0.055073      0.428087
      6.15856     14.69423     13.72043        -0.026125      0.008705      0.352489
      8.25086      3.19487     14.62072         0.051854      0.183256      0.175241
      4.10669      3.20921     14.62420        -0.016763      0.031420      0.105487
      8.25117      6.51438     15.47165        -0.012006     -0.498154     -0.346800
      4.09883      6.41484     15.41082        -0.025878      0.098469     -0.049044
      6.38818     13.25504     16.46246        -0.115195      0.092524     -0.078414
      1.83410     13.35371     16.51222         0.099406      0.009370     -0.138003
      2.00940     17.28217     18.39391         0.003235     -0.034429      0.165054
      6.16397     17.32553     18.42978         0.021537     -0.089905      0.162170
      4.11607      5.23527     18.95697        -0.013314     -0.010459      0.018471
      8.24835      5.20858     18.93547        -0.014196      0.055098      0.042428
      6.25804     16.23957     10.48027        -0.031060     -0.095548      0.085803
      1.96790     16.33878     10.49969         0.049767     -0.136670      0.054454
      2.04296      1.85864     12.36837         0.013790      0.097224      0.210562
      6.19586      1.88570     12.37275        -0.046338      0.285752      0.162100
      4.12833     15.84613     16.19276        -0.106222     -0.056750      0.194036
      8.19740     15.92854     16.11214         0.126328     -0.049123      0.076542
      8.24534      1.59516     18.00663        -0.025400     -0.196713     -0.056458
      4.11277      1.55793     18.02377         0.006675     -0.028880     -0.035009
 -----------------------------------------------------------------------------------
    total drift:                                0.008725     -0.018987      0.063835
```

The whole job in r²SCAN+rVV10, with the crystal's run, took 240 minutes on a machine with 60 CPU cores. For each point the relaxation's driver returned the following. Its force is the largest on a free atom, after the crystal's are taken off.

| Point | Energy (eV) | Work added back (eV) | Largest force (eV/Å) | Surface energy (J/m²) | Expected further fall (J/m²) | Electronic cycles |
| --- | --- | --- | --- | --- | --- | --- |
| 1 | −1484.1706 | 0.0199 | 0.275 | 0.8263 | 0.0050 | 10 |

At the lowest point, γ = (E_slab + W − N e_crystal)/2A = (−1484.1706 + (0.0199) − 96 × (−15.62251))/(2 × 151.33) = 0.05158 eV/Å², or 0.826 J/m². PET-MAD gave 0.942. The largest force on a held atom is 0.61 eV/Å. No step was taken in DFT, so this is its energy at PET-MAD's geometry, and a step is expected to gain 0.0050 J/m².

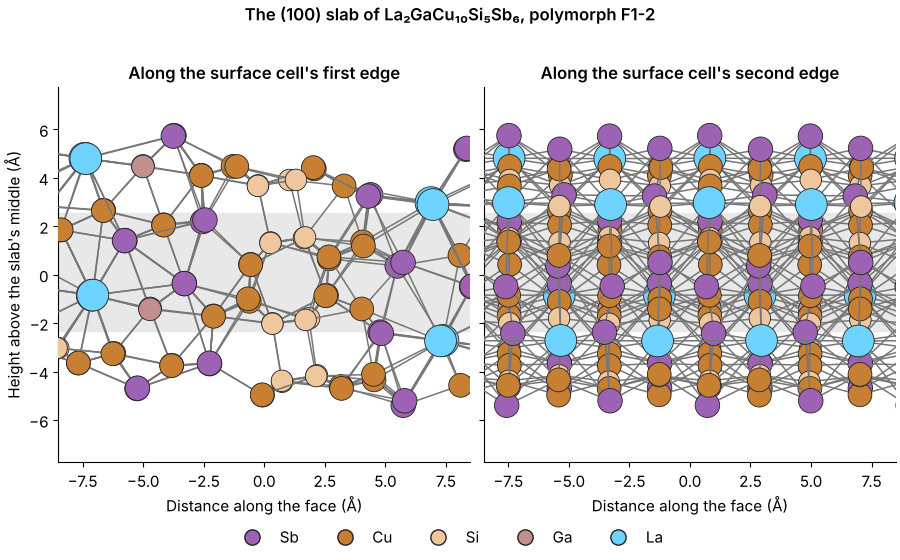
The (100) slab as PET-MAD relaxed it, seen edge on from two directions, with vacuum above and below. The grey band spans the atoms that were held where the crystal has them.

To test the thickness, the same cut is relaxed in PET-MAD with more repeats and a deeper skin of free atoms, in the cut's own symmetry. It returned:

| Atoms | Thickness (Å) | Energy (eV) | Crystal's energy per atom (eV) | γ (J/m²) |
| --- | --- | --- | --- | --- |
| 96 | 10.79 | −474.8759 | −5.131969 | 0.9419 |
| 144 | 16.55 | −721.5717 | −5.131969 | 0.9228 |

Once relaxed it has Sb outermost on top and Sb and Cu below. The atom that moved most is Cu 56, by 0.74 Å. The atoms are numbered in the order of VASP's output. In the table x and y lie in the face and z is the height above the slab's middle, all in Å. The move is from the atom's place in the crystal, and a positive outward move is away from the middle. Neighbours are counted out to the bonds' cutoffs.

| Atom | x | y | z | Move | Outward | Neighbours in the crystal, as cut and relaxed |
| --- | --- | --- | --- | --- | --- | --- |
| Si 1 | −0.004 | 9.699 | −4.416 | 0.055 | −0.032 | 7, 6, 6 |
| Si 2 | 4.119 | 9.691 | −4.380 | 0.058 | −0.045 | 7, 6, 6 |
| Si 3 | 6.196 | 11.107 | −4.185 | 0.095 | −0.066 | 8, 7, 7 |
| Si 4 | 2.038 | 11.133 | −4.151 | 0.086 | −0.066 | 8, 7, 7 |
| Si 5 | 8.253 | 0.389 | −3.027 | 0.089 | +0.044 | 8, 8, 8 |
| Si 6 | 4.109 | 0.461 | −3.031 | 0.137 | +0.112 | 9, 9, 9 |
| Si 7 | 8.262 | 9.300 | −2.024 | held |  | 8, 8, 8 |
| Si 8 | 4.096 | 9.302 | −2.006 | held |  | 8, 8, 8 |
| Si 9 | 6.177 | 10.669 | −1.865 | held |  | 8, 8, 8 |
| Si 10 | 2.043 | 10.812 | −1.798 | held |  | 7, 7, 7 |
| Si 11 | 6.201 | 9.218 | 1.310 | held |  | 7, 7, 7 |
| Si 12 | 2.023 | 9.218 | 1.333 | held |  | 7, 7, 7 |
| Si 13 | 4.100 | 10.602 | 1.507 | held |  | 8, 8, 9 |
| Si 14 | 8.258 | 10.646 | 1.541 | held |  | 8, 8, 8 |
| Si 15 | 6.141 | 18.250 | 2.813 | 0.121 | +0.039 | 8, 8, 8 |
| Si 16 | 2.024 | 18.278 | 2.833 | 0.073 | −0.006 | 9, 9, 9 |
| Si 17 | 6.175 | 8.699 | 3.668 | 0.176 | −0.066 | 8, 7, 7 |
| Si 18 | 2.001 | 8.705 | 3.690 | 0.172 | −0.062 | 8, 7, 7 |
| Si 19 | 4.086 | 9.998 | 3.910 | 0.236 | +0.017 | 8, 7, 7 |
| Si 20 | 8.226 | 10.271 | 3.915 | 0.114 | −0.045 | 7, 6, 6 |
| Cu 21 | 2.062 | 8.890 | −4.970 | 0.379 | −0.375 | 8, 4, 4 |
| Cu 22 | 6.196 | 8.877 | −4.958 | 0.377 | −0.373 | 8, 4, 4 |
| Cu 23 | 4.120 | 12.130 | −4.612 | 0.489 | −0.487 | 10, 7, 7 |
| Cu 24 | 8.261 | 12.153 | −4.693 | 0.338 | −0.327 | 11, 7, 7 |
| Cu 25 | 4.140 | 17.068 | −4.566 | 0.568 | −0.393 | 10, 6, 4 |
| Cu 26 | 2.065 | 13.494 | −4.341 | 0.233 | −0.233 | 9, 8, 8 |
| Cu 27 | 6.192 | 13.470 | −4.114 | 0.292 | −0.291 | 10, 9, 9 |
| Cu 28 | 6.192 | 1.290 | −3.643 | 0.391 | −0.267 | 11, 8, 7 |
| Cu 29 | 2.031 | 1.292 | −3.644 | 0.381 | −0.262 | 11, 8, 7 |
| Cu 30 | 8.261 | 5.136 | −3.754 | 0.117 | +0.043 | 8, 7, 7 |
| Cu 31 | 4.101 | 5.146 | −3.738 | 0.106 | +0.041 | 8, 7, 7 |
| Cu 32 | 8.260 | 2.715 | −3.262 | 0.130 | +0.089 | 10, 9, 9 |
| Cu 33 | 4.113 | 2.753 | −3.248 | 0.125 | +0.089 | 10, 9, 9 |
| Cu 34 | 8.258 | 6.871 | −1.716 | held |  | 10, 10, 10 |
| Cu 35 | 4.110 | 6.867 | −1.699 | held |  | 10, 10, 10 |
| Cu 36 | 6.183 | 12.989 | −1.413 | held |  | 9, 9, 9 |
| Cu 37 | 2.036 | 8.343 | −1.098 | held |  | 10, 10, 10 |
| Cu 38 | 6.173 | 8.297 | −0.994 | held |  | 10, 10, 10 |
| Cu 39 | 8.243 | 11.502 | −0.868 | held |  | 9, 9, 9 |
| Cu 40 | 4.123 | 11.532 | −0.851 | held |  | 9, 9, 9 |
| Cu 41 | 8.272 | 8.403 | 0.412 | held |  | 8, 8, 8 |
| Cu 42 | 4.087 | 8.395 | 0.426 | held |  | 8, 8, 8 |
| Cu 43 | 2.037 | 11.644 | 0.659 | held |  | 10, 10, 10 |
| Cu 44 | 6.181 | 11.631 | 0.738 | held |  | 11, 11, 11 |
| Cu 45 | 2.046 | 17.041 | 0.799 | held |  | 10, 10, 10 |
| Cu 46 | 8.250 | 13.056 | 1.184 | held |  | 9, 9, 9 |
| Cu 47 | 4.122 | 13.021 | 1.352 | held |  | 10, 10, 10 |
| Cu 48 | 4.098 | 0.568 | 1.847 | held |  | 11, 11, 11 |
| Cu 49 | 8.239 | 0.578 | 1.851 | held |  | 11, 11, 11 |
| Cu 50 | 6.178 | 4.808 | 2.047 | held |  | 8, 8, 8 |
| Cu 51 | 2.027 | 4.806 | 2.061 | held |  | 8, 8, 8 |
| Cu 52 | 6.174 | 2.318 | 2.647 | 0.148 | +0.062 | 10, 10, 10 |
| Cu 53 | 2.042 | 2.334 | 2.659 | 0.122 | +0.060 | 10, 10, 10 |
| Cu 54 | 6.193 | 6.368 | 4.093 | 0.087 | +0.051 | 10, 9, 9 |
| Cu 55 | 1.993 | 6.363 | 4.106 | 0.087 | +0.047 | 10, 9, 9 |
| Cu 56 | 4.093 | 12.259 | 3.665 | 0.741 | −0.680 | 9, 7, 8 |
| Cu 57 | 8.233 | 7.828 | 4.469 | 0.207 | −0.191 | 10, 7, 7 |
| Cu 58 | 4.085 | 7.674 | 4.474 | 0.345 | −0.290 | 10, 7, 7 |
| Cu 59 | 6.128 | 10.988 | 4.423 | 0.474 | −0.467 | 9, 5, 5 |
| Cu 60 | 2.041 | 11.030 | 4.371 | 0.540 | −0.536 | 9, 5, 5 |
| Ga 61 | 8.270 | 4.245 | −1.426 | held |  | 8, 8, 8 |
| Ga 62 | 4.112 | 4.252 | −1.393 | held |  | 8, 8, 8 |
| Ga 63 | 6.170 | 3.957 | 4.469 | 0.203 | +0.138 | 8, 7, 7 |
| Ga 64 | 2.053 | 3.954 | 4.491 | 0.190 | +0.126 | 8, 7, 7 |
| Sb 65 | 4.202 | 14.701 | −5.389 | 0.190 | −0.005 | 10, 7, 7 |
| Sb 66 | 8.223 | 14.760 | −5.203 | 0.375 | −0.048 | 10, 6, 6 |
| Sb 67 | 2.043 | 3.711 | −4.698 | 0.356 | +0.347 | 12, 7, 6 |
| Sb 68 | 6.186 | 3.728 | −4.683 | 0.345 | +0.335 | 12, 7, 6 |
| Sb 69 | 2.038 | 6.705 | −3.671 | 0.300 | +0.171 | 10, 8, 8 |
| Sb 70 | 6.181 | 6.698 | −3.656 | 0.318 | +0.182 | 10, 8, 8 |
| Sb 71 | 0.165 | 13.742 | −2.370 | 0.309 | −0.244 | 9, 9, 9 |
| Sb 72 | 3.950 | 13.795 | −2.417 | 0.247 | −0.157 | 9, 9, 9 |
| Sb 73 | 4.240 | 17.520 | −0.494 | held |  | 9, 9, 9 |
| Sb 74 | 8.130 | 17.543 | −0.472 | held |  | 9, 9, 9 |
| Sb 75 | 6.195 | 5.662 | −0.367 | held |  | 12, 12, 12 |
| Sb 76 | 2.037 | 5.668 | −0.364 | held |  | 12, 12, 12 |
| Sb 77 | 2.089 | 14.453 | 0.364 | held |  | 10, 10, 10 |
| Sb 78 | 6.159 | 14.694 | 0.507 | held |  | 10, 10, 10 |
| Sb 79 | 8.251 | 3.195 | 1.407 | held |  | 12, 12, 12 |
| Sb 80 | 4.107 | 3.209 | 1.410 | held |  | 12, 12, 12 |
| Sb 81 | 8.251 | 6.514 | 2.258 | held |  | 10, 10, 10 |
| Sb 82 | 4.099 | 6.415 | 2.197 | 0.138 | −0.087 | 10, 10, 10 |
| Sb 83 | 6.388 | 13.255 | 3.249 | 0.184 | +0.105 | 9, 8, 9 |
| Sb 84 | 1.834 | 13.354 | 3.298 | 0.222 | +0.115 | 9, 8, 9 |
| Sb 85 | 2.009 | 17.282 | 5.180 | 0.259 | −0.084 | 9, 5, 5 |
| Sb 86 | 6.164 | 17.326 | 5.216 | 0.261 | −0.070 | 9, 5, 5 |
| Sb 87 | 4.116 | 5.235 | 5.743 | 0.352 | +0.352 | 12, 7, 7 |
| Sb 88 | 8.248 | 5.209 | 5.722 | 0.329 | +0.328 | 12, 7, 7 |
| La 89 | 6.258 | 16.240 | −2.734 | 0.099 | −0.047 | 17, 16, 16 |
| La 90 | 1.968 | 16.339 | −2.714 | 0.119 | −0.046 | 17, 16, 16 |
| La 91 | 2.043 | 1.859 | −0.846 | held |  | 20, 20, 19 |
| La 92 | 6.196 | 1.886 | −0.841 | held |  | 19, 19, 18 |
| La 93 | 4.128 | 15.846 | 2.979 | 0.114 | +0.002 | 17, 16, 16 |
| La 94 | 8.197 | 15.929 | 2.898 | 0.162 | −0.100 | 17, 15, 15 |
| La 95 | 8.245 | 1.595 | 4.793 | 0.211 | −0.120 | 20, 14, 14 |
| La 96 | 4.113 | 1.558 | 4.810 | 0.153 | −0.107 | 19, 14, 14 |

These are the cut slab's bonds that have an atom within 2 Å of the outermost ones, with the same pairs of atoms after relaxing.

| Bond | Count | Mean and range as cut (Å) | Relaxed (Å) |
| --- | --- | --- | --- |
| Cu–Cu | 23 | 2.669 (2.55 to 3.03) | 2.618 (2.44 to 3.40) |
| Cu–Ga | 8 | 2.505 (2.37 to 2.64) | 2.490 (2.44 to 2.57) |
| Cu–La | 14 | 3.224 (3.16 to 3.30) | 3.092 (2.86 to 3.44) |
| Cu–Sb | 49 | 2.732 (2.58 to 3.07) | 2.729 (2.51 to 3.11) |
| Ga–La | 4 | 3.203 (3.20 to 3.21) | 3.171 (3.16 to 3.18) |
| Ga–Sb | 4 | 2.718 (2.71 to 2.73) | 2.732 (2.73) |
| La–La | 4 | 4.260 (4.13 to 4.43) | 4.256 (4.13 to 4.38) |
| La–Sb | 18 | 3.566 (3.27 to 3.93) | 3.605 (3.26 to 4.27) |
| Sb–Sb | 8 | 3.318 (3.08 to 3.43) | 3.350 (3.02 to 3.74) |
| Cu–Si | 34 | 2.444 (2.35 to 2.57) | 2.360 (2.26 to 2.51) |
| La–Si | 4 | 3.326 (3.28 to 3.37) | 3.269 (3.25 to 3.30) |
| Sb–Si | 2 | 2.697 (2.68 to 2.72) | 2.562 (2.55 to 2.57) |
| Si–Si | 14 | 2.483 (2.41 to 2.57) | 2.477 (2.36 to 2.60) |

No surface stress is taken from this slab, since a held atom is under more than 0.5 eV/Å or has lost a neighbour.

By Tersoff and Hamann's rule, an STM's current follows the density of the states between the Fermi level and the bias, at the tip. The tip is set to follow the density that those states have on average 2.5 Å above the outermost atom, or 8 times their largest near 5 Å if that is more. From VASP's partial densities the program returned:

| States | Window on the slab's zero (eV) | Levels in it | Density followed (e/Å³) | Lowest and highest tip (Å) | Corrugation (Å) |
| --- | --- | --- | --- | --- | --- |
| filled | 0.24 to 0.74 | 49 | 1.14e−04 | 0.50 and 3.32 | 2.82 |
| empty | 0.74 to 1.24 | 47 | 1.05e−04 | 1.01 and 3.35 | 2.34 |

The tip is kept between −2.0 and 5 Å. An image that rests on few levels depends on the k-mesh.

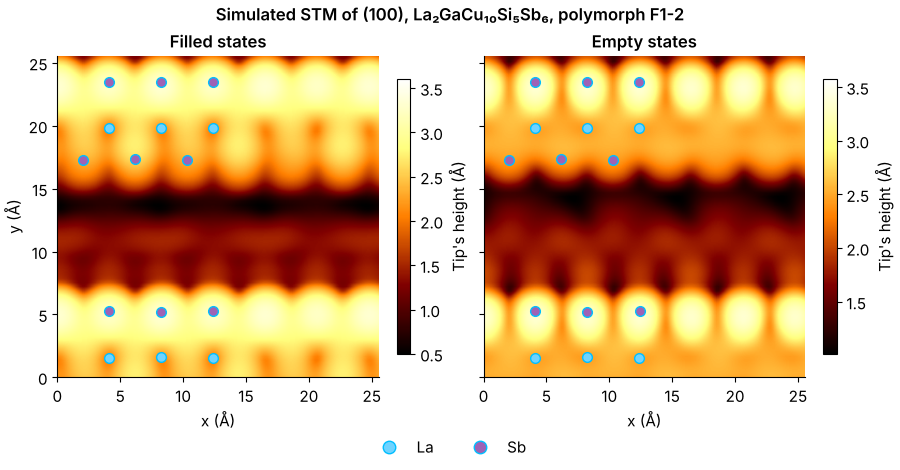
The (100) slab's upper side in a simulated constant-current STM, from its filled and empty states within 0.5 eV of the Fermi level. Heights are from the outermost atom, and the atoms within 1.2 Å of that are marked in the left half.

#### The (001) face

The slab has 48 atoms in 1 repeat of the crystal, and as cut is 18.2 Å thick between its outermost atoms, with 15.6 Å of vacuum. Its surface cell is 6.140 by 8.287 Å at 109.9°, with an area of 47.85 Å², and its k-mesh is 6×5×1. The cut breaks 3 Ga–Sb bonds, 2 Ga–La bonds, 3 Cu–Ga bonds, 2 Cu–Cu bonds, 4 Cu–Sb bonds, 6 Sb–Sb bonds and 2 La–Sb bonds in each surface cell. For speed the projectors are applied in real space, here and in the crystal's run. Its two sides differ, so a dipole correction is applied, and the energy is the mean of the two. The 17 atoms nearest the middle are held.

The crystal itself is calculated first, in a cell with the same surface vectors and a 6×5×2 mesh, so that errors of the mesh cancel. VASP printed:

```
  FREE ENERGIE OF THE ION-ELECTRON SYSTEM (eV)
  ---------------------------------------------------
  free  energy   TOTEN  =      -749.90419176 eV

  energy  without entropy=     -749.83300175  energy(sigma->0) =     -749.86859675

 POSITION                                       TOTAL-FORCE (eV/Angst)
 -----------------------------------------------------------------------------------
     -0.82217      4.09566      3.18478        -0.014867      0.022154     -0.067633
      1.59258      7.15602      3.22574         0.020510     -0.001227      0.001847
      3.01320      5.44104     10.91074         0.044940      0.016345     -0.014071
      2.23390      5.17930      1.83274         0.065855      0.058434     -0.086347
     -1.60817      5.99403      1.66398         0.015437     -0.009161      0.016281
      0.53717      0.17160      3.03756        -0.030225      0.005368     -0.069237
      3.02468      3.28425      3.27201         0.069487      0.046276     -0.037222
      4.36386      1.53274     10.83413         0.026302      0.022285     -0.023088
      3.60933      1.30823      1.83032         0.232331     -0.041175     -0.068894
     -0.22386      2.11395      1.65983        -0.014257      0.022850      0.004726
     -2.44567      5.68958     17.46848        -0.013443      0.002142     -0.015769
      1.93562      5.05904     15.69773        -0.015349      0.005798      0.029516
      0.74041      6.83419      0.94332        -0.041777     -0.007839      0.006653
      1.16933      4.81853      9.59310        -0.001676      0.009032      0.011493
      1.33223      7.04336     11.45555        -0.003833     -0.020294     -0.013889
      2.61964      5.31541     13.16836        -0.043895     -0.005862      0.021905
     -0.69255      6.35458      3.97420         0.001418     -0.039593      0.036450
      1.42416      4.90174      4.20049        -0.018145      0.002358     -0.018137
      0.01255      4.38953      0.77650         0.017371      0.002789     -0.017071
      1.26787      7.06212      5.62630        -0.014623     -0.020050      0.009485
     -1.05428      1.79288     17.47123        -0.012201     -0.007242     -0.023122
      0.79436      0.27121      5.38453         0.010170     -0.008108      0.033103
      3.32852      1.16570     15.69894         0.017231      0.000478      0.032325
      2.12159      2.97215      0.94967        -0.031468     -0.013291      0.011262
      2.74477      3.14561     11.46588        -0.027942     -0.007910     -0.012517
      4.01985      1.41470     13.12238        -0.004494     -0.021995      0.031308
      0.71010      2.43077      3.94346        -0.024181      0.020583      0.065098
      2.90864      1.03332      4.19354        -0.019870     -0.018672      0.013310
      1.52419      0.52411      0.73830        -0.318014     -0.057799      0.047383
      2.52158      3.09394      5.64855        -0.003029     -0.020889      0.048173
     -1.97310      5.86273     14.88444        -0.013509     -0.026177      0.027629
     -0.59962      1.96955     14.87430        -0.004176      0.000093      0.033904
     -2.39760      5.55526      5.90962         0.010973      0.011577      0.036182
     -0.40301      4.22389     16.37331        -0.019906      0.009781      0.152602
      0.73149      6.83550     14.05624        -0.011937     -0.000816     -0.048270
      0.93054      4.77803      6.97865        -0.006639      0.016681     -0.047312
      1.31851      7.03658     17.42576         0.028191      0.001799      0.010447
     -0.82336      6.43153      9.97228         0.024404     -0.029198      0.008694
     -1.12924      1.94226      5.86036         0.029411     -0.018234      0.030283
      0.99848      0.34101     16.36781        -0.012921     -0.011376      0.001476
      2.13795      2.93923     14.04167        -0.010663      0.014677      0.036492
      2.69962      3.14267     17.41604         0.062929      0.024342      0.030509
      2.48107      0.85487      7.23045         0.022252      0.024913     -0.055154
      0.69030      2.30363      9.99675        -0.010233      0.021848      0.012279
      4.04120      3.59980      8.52271        -0.038208      0.103103     -0.026326
     -0.58592      4.16456     12.53889         0.008185      0.014384     -0.158191
      2.59953      7.54026      8.45269         0.065751     -0.077643     -0.014829
      0.82200      0.27811     12.56620         0.008329     -0.015542      0.016263
 -----------------------------------------------------------------------------------
    total drift:                               -0.016942     -0.026125      0.009312
```

Its 48 atoms have −749.8686 eV, or −15.62226 eV each, and its largest force is 0.327 eV/Å. Those leftover forces are taken off the slab's, and the work that they do is added back to its energy, so that only the face moves the atoms.

The slab's point 1:

```
       N       E                     dE             d eps       ncg     rms          rms(c)
DAV:   1    -0.744361009324E+03   -0.74436E+03   -0.46164E-02 15090   0.308E+00    0.113E+00
DAV:   2    -0.744354964945E+03    0.60444E-02   -0.46236E-02 17655   0.282E+00    0.237E-01
DAV:   3    -0.744367933305E+03   -0.12968E-01   -0.11878E-01 18765   0.259E+00    0.584E-01
DAV:   4    -0.744348908972E+03    0.19024E-01   -0.52475E-02 16380   0.180E+00    0.678E-02
DAV:   5    -0.744349760552E+03   -0.85158E-03   -0.12889E-03 17565   0.286E-01    0.102E-01
DAV:   6    -0.744349779465E+03   -0.18913E-04   -0.43060E-04 14070   0.140E-01    0.596E-02
DAV:   7    -0.744349773860E+03    0.56050E-05   -0.10251E-04 12090   0.558E-02    0.682E-02
DAV:   8    -0.744349750151E+03    0.23709E-04   -0.18414E-05  8055   0.519E-02    0.567E-02
DAV:   9    -0.744349692070E+03    0.58081E-04   -0.30336E-04 16005   0.102E-01    0.467E-02
DAV:  10    -0.744349702797E+03   -0.10727E-04   -0.96006E-05 11280   0.690E-02
   1 F= -.74434970E+03 E0= -.74430985E+03  d E =-.797066E-01

  FREE ENERGIE OF THE ION-ELECTRON SYSTEM (eV)
  ---------------------------------------------------
  free  energy   TOTEN  =      -744.34970280 eV

  energy  without entropy=     -744.26999620  energy(sigma->0) =     -744.30984950

 dipolmoment           0.000000      0.000000     -0.034551 electrons x Angstroem

 POSITION                                       TOTAL-FORCE (eV/Angst)
 -----------------------------------------------------------------------------------
      4.70011      1.67893     12.78190        -0.045793     -0.001797     -0.074663
      3.27485      5.45632     12.79436         0.007383     -0.021789     -0.019996
      2.41573      0.80941     12.96147         0.126155      0.022927      0.094273
      0.98693      4.67818     12.96149         0.119448      0.005102     -0.079510
      2.56563      7.47990     14.19279        -0.188720     -0.107445      0.197194
      4.02430      3.61132     14.34001        -0.046743      0.086142     -0.178635
      0.29876      6.67167     14.38097         0.195568      0.013158     -0.003946
      1.73087      2.79991     14.42724         0.178017      0.073459     -0.094908
      3.06779      1.05727     21.97700         0.155929      0.071365      0.200070
      1.75815      4.96918     21.96122         0.165620      0.123523      0.138360
      1.80615      5.41816      9.00460         0.023513      0.011638      0.027393
      1.73981      0.61278     10.22031        -0.226521      0.058408      0.117058
      3.95814      5.73663     10.37952        -0.127435      0.012266      0.130033
     -0.58105      1.80291     10.31425         0.110223     -0.039703      0.045796
     -2.62392      7.75237     12.02044        -0.267331     -0.093196     -0.122911
     -1.19863      3.88661     11.82065        -0.009344      0.017427     -0.024413
     -0.52985      6.32157     12.10709        -0.040656      0.035200      0.066656
      0.89715      2.43120     12.15923         0.004630      0.029488     -0.002153
     -0.58372      1.94643     15.09869         0.016305      0.047540      0.080851
     -1.98637      5.87023     15.12943         0.051022     -0.020624     -0.001758
      1.61483      0.54898     15.34877         0.002129     -0.000428     -0.026052
      0.13035      4.41739     15.35572         0.019541      0.047930     -0.079721
      2.82282      7.57950     16.53976         0.002924      0.005646     -0.009031
     -0.02594      6.57777     16.78153        -0.033519     -0.014725      0.026783
      1.22777      2.60959     16.80378         0.021669     -0.047432      0.035154
     -0.18343      4.31956     20.81151         0.048272      0.024825      0.038707
      0.01020      6.58214     22.61628        -0.019315     -0.052046     -0.007122
      1.38614      2.62504     22.60955        -0.024621      0.010225      0.064217
      2.52237      0.86449     24.17828        -0.047644     -0.006860      0.043179
      0.78202      4.64726     23.94257         0.066614      0.026642      0.074347
      3.84499      1.66887      8.17442         0.029047      0.000580     -0.278006
      2.06572      5.10607     25.95667        -0.045127     -0.002450      0.025806
      3.43771      7.46964      8.39974         0.012174      0.013756      0.065525
     -0.53852      4.10854      9.08257         0.015661      0.105058     -0.012227
      2.27183      3.20424     10.08790        -0.005045      0.002274      0.140259
      1.27049      7.43999     10.44223         0.011190     -0.203019      0.017015
      3.71723      1.45792     17.01559         0.011277     -0.045990      0.068135
      2.44887      5.07091     17.06485         0.009161     -0.015491      0.017864
     -0.36328      4.29368     18.13388        -0.050176     -0.027082      0.027999
      1.18725      0.37052     18.38568        -0.018003      0.017856      0.012853
     -2.11922      5.99658     21.14910        -0.070779     -0.080263     -0.081121
     -0.64635      1.79900     21.17415        -0.089452     -0.067124     -0.015204
      0.92638      2.47944     25.35448        -0.103177     -0.081237     -0.257906
     -0.45408      6.42090     25.37375        -0.088703     -0.036569     -0.173290
      1.30572      7.05591     19.60792         0.010708     -0.077407     -0.164310
      2.74739      3.11546     19.67794        -0.040510      0.109028     -0.194180
      4.06654      3.62804     23.77652         0.080979      0.037532      0.083789
      2.72303      7.53206     23.79000         0.093456      0.033686      0.061747
 -----------------------------------------------------------------------------------
    total drift:                               -0.004250      0.004397      0.016531
```

The slab's point 2, which is its lowest:

```
       N       E                     dE             d eps       ncg     rms          rms(c)
DAV:   1    -0.744519167346E+03   -0.74452E+03   -0.65850E-05 10875   0.596E-02    0.219E+00
DAV:   2    -0.744517452041E+03    0.17153E-02   -0.33675E-03 16335   0.649E-01    0.169E+00
DAV:   3    -0.744517188731E+03    0.26331E-03   -0.75736E-03 19650   0.666E-01    0.631E-01
DAV:   4    -0.744522709399E+03   -0.55207E-02   -0.27294E-02 18225   0.150E+00    0.344E-01
DAV:   5    -0.744516822570E+03    0.58868E-02   -0.28040E-02 17040   0.137E+00    0.114E-01
DAV:   6    -0.744516494537E+03    0.32803E-03   -0.22878E-03 16080   0.411E-01    0.801E-02
DAV:   7    -0.744516552764E+03   -0.58227E-04   -0.59668E-04 17025   0.131E-01    0.741E-02
DAV:   8    -0.744516551748E+03    0.10161E-05   -0.97018E-05 11640   0.607E-02
   1 F= -.74451655E+03 E0= -.74447477E+03  d E =-.835670E-01

  FREE ENERGIE OF THE ION-ELECTRON SYSTEM (eV)
  ---------------------------------------------------
  free  energy   TOTEN  =      -744.51655175 eV

  energy  without entropy=     -744.43298477  energy(sigma->0) =     -744.47476826

 dipolmoment           0.000000      0.000000     -0.001195 electrons x Angstroem

 POSITION                                       TOTAL-FORCE (eV/Angst)
 -----------------------------------------------------------------------------------
      4.67791      1.65712     12.77755        -0.022453      0.041137      0.011719
      3.24950      5.44811     12.80612         0.003563     -0.010060      0.063242
      2.38126      0.83318     12.98574         0.204052     -0.053630     -0.082090
      0.96705      4.67860     12.97440         0.072484      0.045990     -0.076232
      2.56563      7.47990     14.19279        -0.225891     -0.099157      0.207365
      4.02430      3.61132     14.34001        -0.031011      0.072084     -0.177478
      0.29876      6.67167     14.38097         0.174716      0.015103      0.046581
      1.73087      2.79991     14.42724         0.080161      0.064621     -0.100352
      3.13012      1.09378     22.06621         0.059091      0.031627      0.019473
      1.81990      5.00037     22.00057         0.058667      0.001511      0.025974
      1.85585      5.37968      9.01982         0.004250     -0.039577      0.002138
      1.72869      0.70382     10.39820        -0.018034     -0.011340      0.026750
      3.91053      5.68817     10.43894         0.016568      0.032113      0.002210
     -0.64185      1.78411     10.34022        -0.048835     -0.009509     -0.004538
     -2.70105      7.72018     11.98813        -0.312727     -0.041634      0.038886
     -1.22568      3.86899     11.82768         0.027278      0.013095     -0.007440
     -0.56123      6.33674     12.14310        -0.066490      0.004641      0.019092
      0.89321      2.46688     12.12388        -0.006596     -0.006956      0.033286
     -0.58372      1.94643     15.09869        -0.008094      0.029290      0.046419
     -1.98637      5.87023     15.12943         0.033960     -0.019364     -0.010181
      1.61483      0.54898     15.34877        -0.029596     -0.009117     -0.012734
      0.13035      4.41739     15.35572         0.022369      0.029779     -0.074237
      2.82282      7.57950     16.53976         0.002695      0.002758      0.015800
     -0.02594      6.57777     16.78153        -0.034118     -0.016718      0.022289
      1.22777      2.60959     16.80378         0.021130     -0.041101      0.033300
     -0.11633      4.32383     20.84796         0.026189      0.005203      0.022058
      0.00586      6.57886     22.60583        -0.016975     -0.007616     -0.040043
      1.40167      2.65042     22.61385        -0.030016     -0.009711     -0.040456
      2.51931      0.86077     24.22842        -0.003098     -0.024922      0.041043
      0.87695      4.69018     23.98471        -0.036892     -0.011836      0.039315
      3.97598      1.77460      7.97581         0.008487      0.000483     -0.016210
      1.92961      5.07200     26.13541         0.046138      0.011739      0.071233
     -2.62951      7.53390      8.52941        -0.005970      0.004329      0.004982
     -0.46556      4.13109      9.11397        -0.038773      0.026835      0.074724
      2.47183      3.20954     10.14100         0.057153      0.020474     -0.014029
      1.20718      7.38010     10.38905         0.046612     -0.059521     -0.042876
      3.71723      1.45792     17.01559         0.017712     -0.038660      0.079695
      2.44887      5.07091     17.06485        -0.002491      0.011364      0.051071
     -0.36328      4.29368     18.13388         0.012862     -0.025351      0.126250
      1.18725      0.37052     18.38568         0.011441      0.028521      0.025680
     -2.09375      5.98297     21.09675        -0.008108     -0.021886      0.041579
     -0.63157      1.79738     21.16326        -0.017969      0.031785     -0.019997
      0.83502      2.44871     25.27288         0.021520      0.022056      0.020980
     -0.54177      6.38381     25.32578        -0.003969     -0.003011     -0.091151
      1.30572      7.05591     19.60792        -0.009732     -0.045379     -0.126084
      2.74739      3.11546     19.67794        -0.012454      0.085055     -0.101152
      4.09462      3.64363     23.88137        -0.038448      0.003153     -0.190813
      2.73949      7.53743     23.77516        -0.000355     -0.028688      0.014959
 -----------------------------------------------------------------------------------
    total drift:                                0.002567     -0.006241     -0.058806
```

The whole job in r²SCAN+rVV10, with the crystal's run, took 281 minutes on a machine with 60 CPU cores. For each point the relaxation's driver returned the following. Its force is the largest on a free atom, after the crystal's are taken off.

| Point | Energy (eV) | Work added back (eV) | Largest force (eV/Å) | Surface energy (J/m²) | Expected further fall (J/m²) | Electronic cycles |
| --- | --- | --- | --- | --- | --- | --- |
| 1 | −744.3098 | 0.0058 | 0.318 | 0.9316 | 0.0251 | 10 |
| 2 | −744.4748 | 0.0104 | 0.085 | 0.9048 | 0.0040 | 8 |

At the lowest point, γ = (E_slab + W − N e_crystal)/2A = (−744.4748 + (0.0104) − 48 × (−15.62226))/(2 × 47.85) = 0.05647 eV/Å², or 0.905 J/m². PET-MAD gave 0.966. The largest force on a held atom is 0.32 eV/Å. The relaxation was stopped before it finished, and a further step is expected to gain 0.004 J/m², so this is an upper bound.

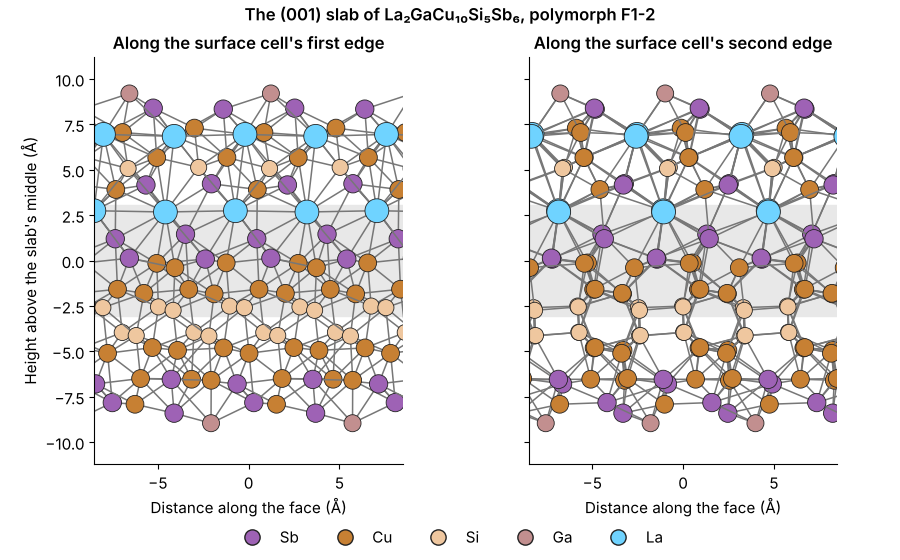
The (001) slab at its lowest point in DFT, seen edge on from two directions, with vacuum above and below. The grey band spans the atoms that were held where the crystal has them.

To test the thickness, the same cut is relaxed in PET-MAD with more repeats and a deeper skin of free atoms, in the cut's own symmetry. It returned:

| Atoms | Thickness (Å) | Energy (eV) | Crystal's energy per atom (eV) | γ (J/m²) |
| --- | --- | --- | --- | --- |
| 48 | 18.22 | −240.6575 | −5.132052 | 0.9511 |
| 96 | 36.43 | −487.0378 | −5.132052 | 0.9441 |
| 144 | 54.64 | −733.3942 | −5.132052 | 0.9411 |

Once relaxed it has Ga outermost on top and Ga and Sb below. The atom that moved most is Cu 12, by 2.42 Å. The atoms are numbered in the order of VASP's output. In the table x and y lie in the face and z is the height above the slab's middle, all in Å. The move is from the atom's place in the crystal, and a positive outward move is away from the middle. Neighbours are counted out to the bonds' cutoffs.

| Atom | x | y | z | Move | Outward | Neighbours in the crystal, as cut and relaxed |
| --- | --- | --- | --- | --- | --- | --- |
| Si 1 | 4.678 | 1.657 | −4.152 | 0.072 | +0.038 | 8, 8, 9 |
| Si 2 | 3.249 | 5.448 | −4.124 | 0.064 | +0.013 | 8, 8, 8 |
| Si 3 | 2.381 | 0.833 | −3.944 | 0.066 | 0.000 | 7, 7, 8 |
| Si 4 | 0.967 | 4.679 | −3.955 | 0.034 | +0.014 | 7, 7, 7 |
| Si 5 | 2.566 | 7.480 | −2.737 | held |  | 8, 8, 8 |
| Si 6 | 4.024 | 3.611 | −2.590 | held |  | 7, 7, 7 |
| Si 7 | 0.299 | 6.672 | −2.549 | held |  | 8, 8, 8 |
| Si 8 | 1.731 | 2.800 | −2.503 | held |  | 8, 8, 8 |
| Si 9 | 3.130 | 1.094 | 5.136 | 0.108 | +0.077 | 8, 8, 8 |
| Si 10 | 1.820 | 5.000 | 5.071 | 0.128 | −0.065 | 9, 9, 9 |
| Cu 11 | 1.856 | 5.380 | −7.910 | 0.501 | −0.376 | 8, 4, 5 |
| Cu 12 | 1.729 | 0.704 | −6.532 | 2.418 | −1.754 | 8, 5, 9 |
| Cu 13 | 3.911 | 5.688 | −6.491 | 0.217 | −0.025 | 10, 9, 10 |
| Cu 14 | 5.498 | 1.784 | −6.590 | 0.420 | +0.077 | 10, 10, 9 |
| Cu 15 | 0.117 | −0.072 | −4.942 | 0.185 | −0.095 | 10, 10, 10 |
| Cu 16 | −1.226 | 3.869 | −5.102 | 0.123 | +0.104 | 10, 10, 10 |
| Cu 17 | −0.561 | 6.337 | −4.787 | 0.047 | −0.045 | 8, 8, 9 |
| Cu 18 | 0.893 | 2.467 | −4.806 | 0.071 | −0.019 | 8, 8, 9 |
| Cu 19 | −0.584 | 1.946 | −1.831 | held |  | 9, 9, 9 |
| Cu 20 | −1.986 | 5.870 | −1.800 | held |  | 9, 9, 9 |
| Cu 21 | 1.615 | 0.549 | −1.581 | held |  | 11, 11, 11 |
| Cu 22 | 0.130 | 4.417 | −1.574 | held |  | 10, 10, 10 |
| Cu 23 | 2.823 | 7.580 | −0.390 | held |  | 9, 9, 9 |
| Cu 24 | −0.026 | 6.578 | −0.148 | held |  | 10, 10, 10 |
| Cu 25 | 1.228 | 2.610 | −0.126 | held |  | 9, 9, 9 |
| Cu 26 | −0.116 | 4.324 | 3.918 | 0.101 | +0.100 | 10, 10, 10 |
| Cu 27 | 0.006 | 6.579 | 5.676 | 0.038 | −0.005 | 11, 11, 11 |
| Cu 28 | 1.402 | 2.650 | 5.684 | 0.051 | −0.007 | 11, 11, 11 |
| Cu 29 | 2.519 | 0.861 | 7.299 | 0.224 | −0.049 | 10, 8, 8 |
| Cu 30 | 0.877 | 4.690 | 7.055 | 0.580 | −0.339 | 10, 9, 9 |
| Ga 31 | −2.164 | 1.775 | −8.954 | 1.584 | −0.156 | 8, 4, 5 |
| Ga 32 | 1.930 | 5.072 | 9.206 | 0.997 | +0.096 | 8, 4, 5 |
| Sb 33 | 0.189 | −0.259 | −8.400 | 1.277 | +0.784 | 12, 8, 6 |
| Sb 34 | −0.466 | 4.131 | −7.816 | 0.234 | +0.205 | 12, 8, 7 |
| Sb 35 | 2.472 | 3.210 | −6.789 | 0.324 | +0.221 | 10, 9, 8 |
| Sb 36 | 1.207 | 7.380 | −6.541 | 0.362 | −0.018 | 10, 9, 9 |
| Sb 37 | 3.717 | 1.458 | 0.086 | held |  | 9, 9, 9 |
| Sb 38 | 2.449 | 5.071 | 0.135 | held |  | 9, 9, 9 |
| Sb 39 | −0.363 | 4.294 | 1.204 | held |  | 10, 10, 10 |
| Sb 40 | 1.187 | 0.371 | 1.456 | held |  | 10, 10, 10 |
| Sb 41 | −2.094 | 5.983 | 4.167 | 0.053 | −0.031 | 9, 9, 9 |
| Sb 42 | −0.632 | 1.797 | 4.233 | 0.037 | +0.011 | 9, 9, 9 |
| Sb 43 | 0.835 | 2.449 | 8.343 | 0.077 | +0.076 | 12, 6, 7 |
| Sb 44 | −0.542 | 6.384 | 8.396 | 0.121 | +0.114 | 12, 7, 7 |
| La 45 | 1.306 | 7.056 | 2.678 | held |  | 17, 17, 17 |
| La 46 | 2.747 | 3.115 | 2.748 | held |  | 17, 17, 17 |
| La 47 | 4.095 | 3.644 | 6.952 | 0.253 | +0.187 | 20, 18, 18 |
| La 48 | 2.739 | 7.537 | 6.845 | 0.133 | +0.054 | 19, 17, 17 |

These are the cut slab's bonds that have an atom within 2 Å of the outermost ones, with the same pairs of atoms after relaxing.

| Bond | Count | Mean and range as cut (Å) | Relaxed (Å) |
| --- | --- | --- | --- |
| Cu–Cu | 3 | 2.674 (2.57 to 2.73) | 2.608 (2.52 to 2.66) |
| Cu–Ga | 3 | 2.504 (2.37 to 2.64) | 2.903 (2.42 to 3.47) |
| Cu–La | 3 | 3.282 (3.20 to 3.44) | 3.271 (3.22 to 3.33) |
| Cu–Sb | 16 | 2.666 (2.56 to 2.77) | 2.701 (2.51 to 3.46) |
| Ga–La | 2 | 3.206 (3.20 to 3.21) | 3.472 (3.44 to 3.51) |
| Ga–Sb | 3 | 2.811 (2.71 to 2.99) | 3.419 (3.12 to 3.98) |
| La–Sb | 6 | 3.533 (3.32 to 3.93) | 3.543 (3.40 to 3.81) |
| Sb–Sb | 6 | 3.432 (3.37 to 3.49) | 3.715 (2.96 to 4.45) |
| Cu–Si | 1 | 2.317 (2.32) | 2.259 (2.26) |

The surface stress f is the face's pull on the crystal along it. VASP printed these stresses for the slab's lowest point and then for the crystal, where a negative one is tension. x and y are those of the coordinates above, in which the surface cell's edges are (6.140, 0.000) and (−2.818, 7.793) Å.

```
  Direction    XX          YY          ZZ          XY          YZ          ZX
  in kB     -17.14246   -14.58295    -3.59684    -3.52153     0.14955     0.68372

  Direction    XX          YY          ZZ          XY          YZ          ZX
  in kB       0.95061     3.68566     2.46499     0.24607     0.56515     0.51042
```

With the slab's cell of 1620.2 Å³, and the 871.3 Å³ that its atoms fill in the crystal, f = −0.01 (σ_slab V_slab − σ_crystal V_crystal)/2A in N/m. So f_xx = −0.01 × (−17.142 × 1620.2 − (0.951) × 871.3)/(2 × 47.85) = 2.99 N/m, and likewise f_yy = 2.80 and f_xy = 0.62. Its principal values are 2.27 and 3.52 N/m. A positive value means that the face would shrink, and each is the mean of the slab's two sides.

At point 1, one step from the lowest, the slab's stress was:

```
  Direction    XX          YY          ZZ          XY          YZ          ZX
  in kB     -17.12590   -14.87202    -3.05959    -4.33931    -0.28185     1.08046
```

That step changes a principal value by at most 0.16 N/m.

The error bar of this face's principal stresses, in N/m, is 0.158 for the last step. It leaves out the mesh, the thickness and the held atoms.

By Tersoff and Hamann's rule, an STM's current follows the density of the states between the Fermi level and the bias, at the tip. The tip is set to follow the density that those states have on average 2.5 Å above the outermost atom, or 8 times their largest near 5 Å if that is more. From VASP's partial densities the program returned:

| States | Window on the slab's zero (eV) | Levels in it | Density followed (e/Å³) | Lowest and highest tip (Å) | Corrugation (Å) |
| --- | --- | --- | --- | --- | --- |
| filled | 1.35 to 1.85 | 65 | 1.28e−04 | 0.98 and 3.22 | 2.24 |
| empty | 1.85 to 2.35 | 60 | 3.33e−04 | 0.55 and 3.28 | 2.73 |

The tip is kept between −2.0 and 5 Å. An image that rests on few levels depends on the k-mesh.

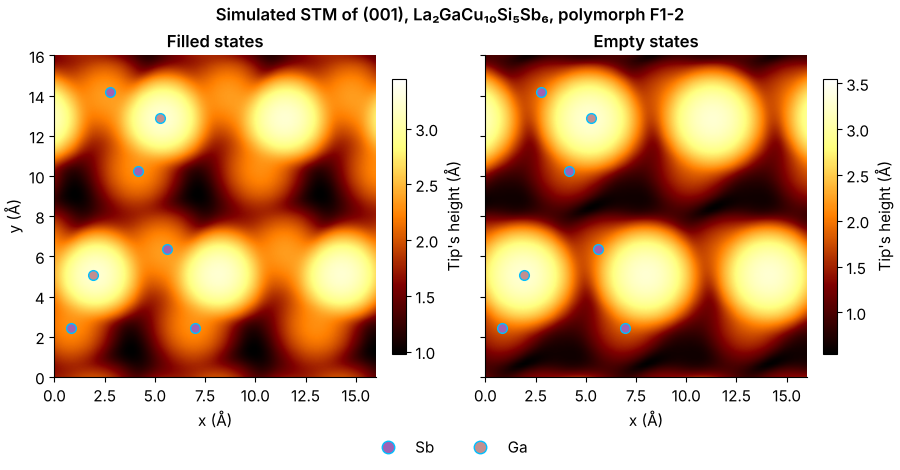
The (001) slab's upper side in a simulated constant-current STM, from its filled and empty states within 0.5 eV of the Fermi level. Heights are from the outermost atom, and the atoms within 1.2 Å of that are marked in the left half.

### What the slabs give

| Face | DFT (J/m²) | PET-MAD (J/m²) | Ratio | 2γ in DFT (meV/Å²) |
| --- | --- | --- | --- | --- |
| (100) | 0.826 | 0.942 | 0.88 | 103.2 |
| (001) | 0.905 | 0.966 | 0.94 | 112.9 |

The errors of (100) in J/m² are 0.005 for further relaxation and 0.019 for the thickness, which combine as √(0.005² + 0.019²) = 0.020. The errors of (001) in J/m² are 0.004 for further relaxation and 0.010 for the thickness, which combine as √(0.004² + 0.010²) = 0.011. The error bars cover further relaxation and the thickness. They don't cover the mesh or the functional's own error.

The least work that parts the crystal along (100) is that of making two faces, 2γ = 1.653 J/m², or less once the slab is fully relaxed.

### Result

Of the 2 faces calculated in r²SCAN+rVV10, the lowest is (100) at 0.83 ± 0.02 J/m², with Sb outermost on top and Sb and Cu below. Its cut breaks 8 La–Sb bonds, 7 Cu–Sb bonds, 12 Sb–Sb bonds, 8 Cu–Si bonds, 13 Cu–Cu bonds, 8 Cu–La bonds and 2 Ga–Sb bonds in each surface cell. Making two such faces takes at most 2γ = 1.65 J/m², or 103 meV/Å². Next comes (001) at 0.90 ± 0.01 J/m². PET-MAD gives 0.94 and 0.97 for these. The error bars cover further relaxation and the thickness. They don't cover the mesh or the functional's own error. In PET-MAD the 13 faces run from 0.94 to 1.28 J/m².

By PET-MAD's energies the equilibrium crystal has the most area on (001) (24% of its area), (100) (20%) and (1 −1 0) (11%), with a mean of 1.06 J/m².

### Limits

The faces are clean, in vacuum and at 0 K, and have the crystal's own composition. A rearrangement that one shake missed, a reconstruction in a larger cell, another termination or adsorbed molecules could lower them. The relaxation of (100) ended with forces of up to 0.28 eV/Å. Its next step was expected to gain 0.005 J/m², and later ones could gain more. The relaxation of (001) ended with forces of up to 0.09 eV/Å. Its next step was expected to gain 0.004 J/m², and later ones could gain more. (100) has one DFT point, at PET-MAD's geometry. The two sides of (100) differ, so its energy is their mean. The two sides of (001) differ, so its energy is their mean. The shape lacks (1 −4 0), which gave no usable slab and might take a share of it. In PET-MAD an atom moves over 2 Å on (1 −1 0), (010) and (103), which may be a reaction. DFT didn't check that, and the ranking depends on it.

Further known sources of error: the slab's atoms that were held still.

## Native point defects in polymorph F1-2 of La₂GaCu₁₀Si₅Sb₆

### The set-up

The host is state F1-2. Its space group is P1, with 48 atoms in its smallest cell.

Each defect is put in a supercell of 96 atoms, whose edges are 8.47, 11.87 and 18.26 Å and whose angles are 92.1°, 93.0° and 107.9°. A defect lies 8.47 Å from its nearest image. The supercell's vectors are the rows (−1, −1, 0), (−1, 1, 0) and (0, 0, −1) in the small cell's. The cell is held at the perfect crystal's size and shape, as suits a dilute defect, and all the atoms move, with no symmetry imposed.

The energies are from VASP in r²SCAN+rVV10, with plane waves to 330 eV and lighter PAW datasets than the crystal's own relaxation had, as is usual for supercells. The supercell's k-mesh is 3×2×1, with a Gaussian smearing of 0.1 eV. The atoms are relaxed on it. A mesh with one more point along each axis then gives the energies that are used, and the difference measures their error. VASP's output for the small cell, with these settings, ended as follows.

```
       N       E                     dE             d eps       ncg     rms          rms(c)
...
DAV:  11    -0.753686288807E+03    0.17095E-01   -0.49607E-02 24800   0.213E+00    0.588E-01
DAV:  12    -0.753686319501E+03   -0.30693E-04   -0.46874E-02 21550   0.188E+00    0.214E-01
DAV:  13    -0.753687153501E+03   -0.83400E-03   -0.12701E-02 20990   0.115E+00    0.226E-01
DAV:  14    -0.753687391801E+03   -0.23830E-03   -0.53446E-03 23980   0.414E-01    0.171E-01
DAV:  15    -0.753687261715E+03    0.13009E-03   -0.14953E-03 27330   0.267E-01    0.724E-02
DAV:  16    -0.753687311640E+03   -0.49925E-04   -0.63499E-04 22090   0.207E-01    0.413E-02
DAV:  17    -0.753687337064E+03   -0.25425E-04   -0.40872E-04 18900   0.184E-01    0.320E-02
DAV:  18    -0.753687343650E+03   -0.65853E-05   -0.60072E-05 11990   0.698E-02
   1 F= -.75368734E+03 E0= -.75365218E+03  d E =-.703182E-01

  free  energy   TOTEN  =      -753.68734365 eV
  energy  without entropy=     -753.61702547  energy(sigma->0) =     -753.65218456
```

The perfect supercell's runs took 127 min of wall time on 16 CPU cores. VASP's last iterations for it, and its energy in eV, were these.

```
       N       E                     dE             d eps       ncg     rms          rms(c)
...
DAV:   4    -0.150730385871E+04    0.60362E-02   -0.88792E-02  5248   0.293E+00    0.327E-01
DAV:   5    -0.150730530120E+04   -0.14425E-02   -0.31067E-02  5364   0.165E+00    0.199E-01
DAV:   6    -0.150730634171E+04   -0.10405E-02   -0.18805E-02  5144   0.130E+00    0.158E-01
DAV:   7    -0.150730637743E+04   -0.35725E-04   -0.14163E-02  5168   0.706E-01    0.894E-02
DAV:   8    -0.150730664249E+04   -0.26505E-03   -0.96789E-03  6360   0.288E-01    0.778E-02
DAV:   9    -0.150730665440E+04   -0.11914E-04   -0.16771E-03  3412   0.122E-01
   1 F= -.15073067E+04 E0= -.15072358E+04  d E =-.141698E+00

  free  energy   TOTEN  =     -1507.30665440 eV
  energy  without entropy=    -1507.16495669  energy(sigma->0) =    -1507.23580555
```

With the second sampling of k, which measures the error of the first, it gave this.

```
   1 F= -.15074151E+04 E0= -.15073486E+04  d E =-.133024E+00
```

With these settings the largest force in the small cell was 0.296 eV/Å, so its atoms were relaxed again, which left 0.070 eV/Å on a 6×5×2 mesh. All the work on the small cell took 49 min of wall time on 60 CPU cores. The perfect supercell's energy is −1507.2358 eV, or −15.7004 eV per atom, against −753.6522/48 = −15.7011 from the small cell on that mesh. On the denser mesh the supercell's is −1507.3486 eV, which is the one that the defects are compared with. The runs have no spin.

A defect's formation energy is

E_f = E_defect − E_perfect − Σ n_i μ_i,

where n_i atoms of element i are added from a reservoir at the chemical potential μ_i. With no gap to speak of in these runs, the electrons screen any charge, so only neutral cells are needed.

### The chemical potentials

The potentials must add up to the crystal's energy, and mustn't be so high that another phase would grow instead. From the competing phases that the structure search had relaxed in its learned potential, those that bound this region were picked, with the pure elements, and calculated with the supercells' settings. Each takes the form that that potential puts lowest at 0 K, or a nearly equal one, so molecular elements are solids or lone molecules with no thermal energy. A phase whose cell had already been relaxed in DFT, for the crystal's stability, keeps that cell, and only its atoms move. A large or difficult phase's cell was relaxed in the machine-learned potential that the table names, and only its atoms in DFT.

VASP's last line for each phase is this, with the cell that it's for.

```
La4             1 F= -.11818223E+03 E0= -.11816702E+03  d E =-.304259E-01
Ga16Cu36        1 F= -.56284120E+03 E0= -.56282931E+03  d E =-.237858E-01
Ga1Sb1          1 F= -.36969764E+02 E0= -.36969764E+02  d E =-.371029E-34
Cu2Sb4La2       1 F= -.18909128E+03 E0= -.18908524E+03  d E =-.120848E-01
Sb2             1 F= -.51084000E+02 E0= -.51083653E+02  d E =-.693604E-03
Si2             1 F= -.17403130E+02 E0= -.17403130E+02  d E =-.161723E-09
Ga4             1 F= -.44131000E+02 E0= -.44128874E+02  d E =-.425191E-02
Cu1             1 F= -.10538473E+02 E0= -.10537720E+02  d E =-.150611E-02
Ga2Cu6          1 F= -.86251801E+02 E0= -.86246200E+02  d E =-.112036E-01
Cu16Si4         1 F= -.20518809E+03 E0= -.20518206E+03  d E =-.120640E-01
La2Cu18Si8      1 F= -.32720615E+03 E0= -.32719069E+03  d E =-.309161E-01
Cu4Sb2          1 F= -.93124926E+02 E0= -.93119811E+02  d E =-.102291E-01
Sb2Cu2          1 F= -.72053681E+02 E0= -.72048141E+02  d E =-.110806E-01
```

A phase's energy is its E0 over its atoms, and its formation energy is that less the pure elements' in the same proportions. For the crystal that is −15.7011 − (0.2083 × (−8.7016) + 0.4167 × (−10.5377) + 0.0417 × (−11.0322) + 0.2500 × (−25.5418) + 0.0833 × (−29.5418)) = −0.191 eV per atom.

| Phase | Space group | Energy (eV/atom) | Formation energy (eV/atom) | In the learned potential | Source | Wall time |
|---|---|---|---|---|---|---|
| La | P6_3/mmc | −29.5418 | 0.000 | 0.000 | DFT | 2 min on 16 CPU cores, with the cell's relaxation |
| Ga₄Cu₉ | P-43m | −10.8236 | −0.134 | −0.155 | DFT, in PET-MAD's cell | 29 min on 60 CPU cores, with the cell held |
| GaSb | F-43m | −18.4849 | −0.198 | −0.225 | DFT | 23 s on 16 CPU cores, with the cell held |
| LaCuSb₂ | P4/nmm | −23.6357 | −0.845 | −0.869 | DFT | 3 min on 16 CPU cores, with the cell held |
| Sb | R-3m | −25.5418 | 0.000 | 0.000 | DFT | 1 min on 16 CPU cores, with the cell held |
| Si | Fd-3m | −8.7016 | 0.000 | 0.000 | DFT | 1 min on 16 CPU cores, with the cell's relaxation |
| Ga | Cmce | −11.0322 | 0.000 | 0.000 | DFT | 4 min on 16 CPU cores, with the cell's relaxation |
| Cu | Fm-3m | −10.5377 | 0.000 | 0.000 | DFT | 1 min on 16 CPU cores, with the cell's relaxation |
| GaCu₃ | Pmmn | −10.7808 | −0.119 | −0.145 | DFT | 7 min on 16 CPU cores, with the cell's relaxation |
| Cu₄Si | P2_13 | −10.2591 | −0.089 | −0.088 | DFT | 12 min on 60 CPU cores, with the cell's relaxation |
| LaCu₉Si₄ | I4/mcm | −11.6854 | −0.315 | −0.293 | DFT | 10 min on 60 CPU cores, with the cell's relaxation |
| Cu₂Sb | P4/nmm | −15.5200 | 0.019 | −0.087 | DFT | 2 min on 16 CPU cores, with the cell held |
| CuSb | P6_3/mmc | −18.0120 | 0.028 | −0.066 | DFT | 3 min on 16 CPU cores, with the cell's relaxation |
| La₂GaCu₁₀Si₅Sb₆ | P1 | −15.7011 | −0.191 |  | DFT |  |

With these settings the crystal lies 150 meV per atom above a mixture of GaSb, LaCuSb₂, Sb, Si and LaCu₉Si₄, so no chemical potentials make it stable. A choice has to be made, and the one made here is to raise every other phase by those 150 meV per atom. The crystal then just touches that mixture, and the potentials can move only as far as the mixture's own can. This describes a metastable crystal that is kept from splitting, and a potential can exceed its pure element's by that much.

Writing Δμ for a potential less the pure element's, the crystal requires 0.2083 Δμ(Si) + 0.4167 Δμ(Cu) + 0.0417 Δμ(Ga) + 0.2500 Δμ(Sb) + 0.0833 Δμ(La) = −0.191 eV. The region's corners are these, in eV.

| Δμ(Si) | Δμ(Cu) | Δμ(Ga) | Δμ(Sb) | Δμ(La) | Phases that it touches |
|---|---|---|---|---|---|
| 0.15 | 0.02 | −0.25 | 0.15 | −3.10 | GaSb, LaCuSb₂, Sb, Si, LaCu₉Si₄ |

So the neighbouring phases leave the potentials no room, and there is only one condition, fixed by those rival phases.

### Choosing each defect's site

The small cell has 48 distinct sites. Its vectors are (6.140, −0.014, 0.005), (−2.800, 7.799, −0.001) and (−1.308, −0.483, 18.209) Å.

| Site | Fractional coordinates | In the small cell | Nearest atom (Å) |
|---|---|---|---|
| Si1 | 0.256 0.564 0.622 | 1 |  |
| Si2 | 0.830 0.957 0.624 | 1 |  |
| Si3 | 0.061 0.763 0.046 | 1 |  |
| Si4 | 0.800 0.699 0.548 | 1 |  |
| Si5 | 0.220 0.803 0.539 | 1 |  |
| Si6 | 0.244 0.060 0.614 | 1 |  |
| Si7 | 0.836 0.460 0.627 | 1 |  |
| Si8 | 0.050 0.261 0.042 | 1 |  |
| Si9 | 0.796 0.202 0.548 | 1 |  |
| Si10 | 0.217 0.305 0.538 | 1 |  |
| Cu1 | 0.273 0.818 0.406 | 1 |  |
| Cu2 | 0.926 0.731 0.309 | 1 |  |
| Cu3 | 0.642 0.908 0.499 | 1 |  |
| Cu4 | 0.707 0.679 0.974 | 1 |  |
| Cu5 | 0.889 0.971 0.076 | 1 |  |
| Cu6 | 0.020 0.755 0.170 | 1 |  |
| Cu7 | 0.421 0.857 0.665 | 1 |  |
| Cu8 | 0.683 0.671 0.678 | 1 |  |
| Cu9 | 0.378 0.594 0.490 | 1 |  |
| Cu10 | 0.803 0.953 0.756 | 1 |  |
| Cu11 | 0.270 0.318 0.407 | 1 |  |
| Cu12 | 0.323 0.081 0.743 | 1 |  |
| Cu13 | 0.924 0.231 0.309 | 1 |  |
| Cu14 | 0.640 0.412 0.499 | 1 |  |
| Cu15 | 0.890 0.471 0.077 | 1 |  |
| Cu16 | 0.017 0.254 0.168 | 1 |  |
| Cu17 | 0.418 0.353 0.664 | 1 |  |
| Cu18 | 0.697 0.175 0.677 | 1 |  |
| Cu19 | 0.396 0.098 0.488 | 1 |  |
| Cu20 | 0.774 0.444 0.757 | 1 |  |
| Ga1 | 0.326 0.831 0.265 | 1 |  |
| Ga2 | 0.321 0.331 0.264 | 1 |  |
| Sb1 | 0.121 0.761 0.772 | 1 |  |
| Sb2 | 0.505 0.626 0.346 | 1 |  |
| Sb3 | 0.813 0.953 0.219 | 1 |  |
| Sb4 | 0.632 0.665 0.830 | 1 |  |
| Sb5 | 0.965 0.990 0.404 | 1 |  |
| Sb6 | 0.483 0.887 0.995 | 1 |  |
| Sb7 | 0.114 0.297 0.769 | 1 |  |
| Sb8 | 0.505 0.127 0.346 | 1 |  |
| Sb9 | 0.813 0.453 0.218 | 1 |  |
| Sb10 | 0.961 0.491 0.404 | 1 |  |
| Sb11 | 0.656 0.162 0.844 | 1 |  |
| Sb12 | 0.486 0.358 0.996 | 1 |  |
| La1 | 0.089 0.519 0.915 | 1 |  |
| La2 | 0.422 0.605 0.136 | 1 |  |
| La3 | 0.085 0.024 0.911 | 1 |  |
| La4 | 0.422 0.106 0.137 | 1 |  |

No interstitial was tried. Every vacancy and antisite was first relaxed, shaken and neutral, in the potential PET-MAD, with the far atoms held, and the lowest site of each kind went on to DFT. The table gives the energy that it returned for each, in eV, with a star where the relaxation hadn't ended. The perfect supercell's was −470.889.

| Defect | Sites | Chosen |
|---|---|---|
| Si vacancy | Si1 −463.680; Si2 −463.710; Si3 −463.817; Si4 −463.776; Si5 −463.777; Si6 −464.392; Si7 −463.697; Si8 −463.751; Si9 −463.716; Si10 −463.732 | Si6 |
| Si-on-Cu antisite | Cu1 −470.993; Cu2 −471.447; Cu3 −471.391; Cu4 −471.324; Cu5 −471.331; Cu6 −471.247; Cu7 −471.326; Cu8 −471.267; Cu9 −471.090; Cu10 −471.534; Cu11 −470.979; Cu12 −471.398; Cu13 −471.454; Cu14 −471.380; Cu15 −471.413; Cu16 −471.320; Cu17 −471.384; Cu18 −471.422; Cu19 −471.105; Cu20 −471.525 | Cu10 |
| Si-on-Ga antisite | Ga1 −473.032; Ga2 −473.021 | Ga1 |
| Si-on-Sb antisite | Sb1 −471.711; Sb2 −472.089; Sb3 −472.082; Sb4 −471.527; Sb5 −471.837; Sb6 −471.719; Sb7 −471.705; Sb8 −472.063; Sb9 −472.101; Sb10 −471.842; Sb11 −471.557; Sb12 −471.707 | Sb9 |
| Si-on-La antisite | La1 −466.686; La2 −467.241; La3 −466.571*; La4 −467.209 | La2 |
| Cu vacancy | Cu1 −466.158; Cu2 −466.514; Cu3 −465.959; Cu4 −466.110; Cu5 −465.820; Cu6 −466.185; Cu7 −465.943; Cu8 −465.757; Cu9 −465.830; Cu10 −465.967; Cu11 −466.171; Cu12 −466.338; Cu13 −466.524; Cu14 −465.985; Cu15 −465.821; Cu16 −466.073; Cu17 −465.914; Cu18 −465.856; Cu19 −465.861; Cu20 −466.072 | Cu13 |
| Cu-on-Si antisite | Si1 −469.006; Si2 −469.037; Si3 −468.453; Si4 −469.049; Si5 −469.301; Si6 −469.077; Si7 −469.082; Si8 −468.439; Si9 −469.011; Si10 −469.298 | Si5 |
| Cu-on-Ga antisite | Ga1 −471.525; Ga2 −471.531 | Ga2 |
| Cu-on-Sb antisite | Sb1 −470.004; Sb2 −470.719; Sb3 −470.033; Sb4 −469.543; Sb5 −470.137; Sb6 −469.543; Sb7 −469.959; Sb8 −470.656; Sb9 −470.063; Sb10 −470.154; Sb11 −469.526; Sb12 −469.507 | Sb2 |
| Cu-on-La antisite | La1 −465.473; La2 −466.101; La3 −465.436; La4 −466.103 | La4 |
| Ga vacancy | Ga1 −466.962; Ga2 −466.964 | Ga2 |
| Ga-on-Si antisite | Si1 −468.616; Si2 −468.483; Si3 −468.212; Si4 −468.563; Si5 −468.601; Si6 −468.522; Si7 −468.553; Si8 −468.332; Si9 −468.547; Si10 −468.601 | Si1 |
| Ga-on-Cu antisite | Cu1 −469.115; Cu2 −469.543; Cu3 −469.377; Cu4 −469.501; Cu5 −469.521; Cu6 −469.264; Cu7 −469.353; Cu8 −469.311; Cu9 −469.080; Cu10 −469.673; Cu11 −469.104; Cu12 −469.454; Cu13 −469.539; Cu14 −469.388; Cu15 −469.554; Cu16 −469.343; Cu17 −469.401; Cu18 −469.310; Cu19 −469.122; Cu20 −469.669 | Cu10 |
| Ga-on-Sb antisite | Sb1 −469.733; Sb2 −470.038; Sb3 −469.875; Sb4 −469.489; Sb5 −470.048; Sb6 −469.293; Sb7 −469.678; Sb8 −470.000; Sb9 −469.902; Sb10 −470.064; Sb11 −469.459; Sb12 −469.281 | Sb10 |
| Ga-on-La antisite | La1 −464.908; La2 −465.434; La3 −464.857; La4 −465.453 | La4 |
| Sb vacancy | Sb1 −465.525; Sb2 −466.121; Sb3 −465.097; Sb4 −465.425; Sb5 −466.046; Sb6 −464.740; Sb7 −465.484; Sb8 −466.079; Sb9 −465.128; Sb10 −466.089; Sb11 −465.517; Sb12 −464.538 | Sb2 |
| Sb-on-Si antisite | Si1 −469.007; Si2 −468.626; Si3 −469.057; Si4 −468.884; Si5 −468.644; Si6 −468.592; Si7 −468.716; Si8 −469.559; Si9 −468.903; Si10 −468.645 | Si8 |
| Sb-on-Cu antisite | Cu1 −468.614; Cu2 −469.415; Cu3 −468.954; Cu4 −469.163; Cu5 −469.105; Cu6 −468.584; Cu7 −469.019; Cu8 −468.920; Cu9 −468.426; Cu10 −469.920; Cu11 −468.611; Cu12 −469.279; Cu13 −469.451; Cu14 −468.962; Cu15 −469.206; Cu16 −468.752; Cu17 −469.046; Cu18 −468.736; Cu19 −468.458; Cu20 −469.851 | Cu10 |
| Sb-on-Ga antisite | Ga1 −471.144; Ga2 −471.157 | Ga2 |
| Sb-on-La antisite | La1 −465.904; La2 −466.323; La3 −465.876; La4 −466.258 | La2 |
| La vacancy | La1 −461.477; La2 −461.982; La3 −461.507; La4 −462.034 | La4 |
| La-on-Si antisite | Si1 −471.228*; Si2 −470.816; Si3 −467.772; Si4 −470.604; Si5 −470.804*; Si6 −470.186; Si7 −470.946; Si8 −469.301; Si9 −470.554; Si10 −470.647 | Si1 |
| La-on-Cu antisite | Cu1 −471.328; Cu2 −471.714; Cu3 −471.592; Cu4 −470.930; Cu5 −470.307; Cu6 −468.719*; Cu7 −471.734*; Cu8 −471.607; Cu9 −471.664; Cu10 −472.372; Cu11 −471.388; Cu12 −471.047; Cu13 −471.740; Cu14 −471.333; Cu15 −470.536; Cu16 −469.863; Cu17 −471.761*; Cu18 −471.666; Cu19 −470.550; Cu20 −472.402 | Cu20 |
| La-on-Ga antisite | Ga1 −472.123; Ga2 −472.771* | Ga2 |
| La-on-Sb antisite | Sb1 −473.166; Sb2 −472.796; Sb3 −471.509; Sb4 −473.157; Sb5 −474.235; Sb6 −470.938; Sb7 −473.090; Sb8 −473.334; Sb9 −471.526; Sb10 −474.321; Sb11 −472.745; Sb12 −470.837 | Sb10 |

Together these 240 relaxations took 5 min of wall time on 60 CPU cores.

### The defects, one by one

Each energy's error bar adds these in quadrature, in this order: its change with the second sampling of k, and the energy that the optimiser still expected to gain, or that of the last three steps where a large force was left. The sum goes up to the next 0.01 eV, unless it's within 0.003 eV of the one below, and is never under 0.01 eV. In VASP's lines F is the free energy and E0 the energy without smearing, which is the one used, and the count of steps starts again whenever the program did.

#### The Si vacancy, on site Si6

##### Charge 0

VASP printed this energy after each step of the relaxation, in eV, and then these last iterations.

```
   1 F= -.14977697E+04 E0= -.14977007E+04  d E =-.138182E+00
   1 F= -.14979355E+04 E0= -.14978670E+04  d E =-.149794E+04
   2 F= -.14979787E+04 E0= -.14979100E+04  d E =-.149798E+04
   3 F= -.14980001E+04 E0= -.14979319E+04  d E =-.149800E+04
   4 F= -.14980075E+04 E0= -.14979391E+04  d E =-.149801E+04
   5 F= -.14980112E+04 E0= -.14979427E+04  d E =-.149801E+04
   6 F= -.14980124E+04 E0= -.14979440E+04  d E =-.149801E+04
   7 F= -.14980136E+04 E0= -.14979453E+04  d E =-.149801E+04
   8 F= -.14980129E+04 E0= -.14979447E+04  d E =-.149801E+04
   9 F= -.14980141E+04 E0= -.14979458E+04  d E =-.149801E+04
   1 F= -.14980135E+04 E0= -.14979451E+04  d E =-.136785E+00

       N       E                     dE             d eps       ncg     rms          rms(c)
...
DAV:   6    -0.149801081045E+04   -0.13327E-02   -0.38147E-02  4208   0.188E+00    0.245E-01
DAV:   7    -0.149801211848E+04   -0.13080E-02   -0.25026E-02  4480   0.105E+00    0.139E-01
DAV:   8    -0.149801289807E+04   -0.77959E-03   -0.11208E-02  4144   0.632E-01    0.912E-02
DAV:   9    -0.149801328637E+04   -0.38830E-03   -0.51156E-03  3728   0.384E-01    0.731E-02
DAV:  10    -0.149801351563E+04   -0.22926E-03   -0.30088E-03  4176   0.201E-01    0.636E-02
DAV:  11    -0.149801353462E+04   -0.18992E-04   -0.28642E-04  2056   0.895E-02
   1 F= -.14980135E+04 E0= -.14979451E+04  d E =-.136785E+00

  free  energy   TOTEN  =     -1498.01353462 eV
  energy  without entropy=    -1497.87674997  energy(sigma->0) =    -1497.94514229
```

It started from PET-MAD's structure, slightly shaken. In 11 steps F fell by 0.24 eV, E0 ended at −1497.9451 eV, and the largest force ended at 0.050 eV/Å. The relaxation and the second sampling of k took 163 min of wall time on 16 CPU cores.

Its atoms are Si 1 to 19, Cu 20 to 59, Ga 60 to 63, Sb 64 to 87 and La 88 to 95. These are the relaxed atoms nearest to the defect, and any others that moved far.

| Atom | From the defect (Å) | Offset x, y, z (Å) | Moved (Å) |
|---|---|---|---|
| Cu51 | 0.11 | 0.06 0.01 0.08 | 2.27 |
| Si12 | 2.33 | −2.19 −0.77 0.23 | 0.11 |
| Si5 | 2.40 | 0.70 −1.89 −1.30 | 0.12 |
| Si19 | 2.41 | −0.69 1.89 −1.32 | 0.09 |
| Cu56 | 2.51 | 0.25 2.32 0.91 | 0.10 |
| Cu58 | 2.54 | 0.97 0.36 −2.32 | 0.07 |
| Cu26 | 2.54 | 1.69 −1.65 0.95 | 0.10 |
| Cu57 | 2.79 | 2.39 0.86 1.17 | 0.04 |
| Si14 | 3.39 | −1.57 −2.75 −1.23 | 0.06 |
| Si9 | 3.42 | −2.99 1.12 −1.24 | 0.04 |
| Sb82 | 3.49 | −1.53 1.55 2.72 | 0.24 |
| Sb64 | 3.53 | −0.18 −2.19 2.76 | 0.27 |
| Si18 | 3.53 | 3.13 1.12 −1.21 | 0.03 |
| Cu53 | 3.80 | 1.60 2.78 −2.04 | 0.07 |
| Sb86 | 4.30 | 1.82 0.60 3.85 | 0.38 |

Cu51 has moved to within 0.11 Å of the emptied site, so the defect has ended as Cu on the Si site. Its own old place is the empty one.

E_defect − E_perfect = −1497.9451 − (−1507.2358) = 9.291 eV.

With the second sampling of k the same atoms gave this.

```
   1 F= -.14980408E+04 E0= -.14979827E+04  d E =-.116259E+00
```

There the difference is −1497.9827 − (−1507.3486) = 9.366 eV, which is the one used, as that mesh is denser. The error bar is √(0.075² + 0.001²), which is rounded to 0.08 eV.

Against the pure elements, E_f = 9.366 + (−8.702) = 0.66 ± 0.08 eV. It becomes 0.66 + (0.15) = 0.81 eV when fixed by the rival phases.

#### The Si-on-Cu antisite, on site Cu10

##### Charge 0

VASP printed this energy after each step of the relaxation, in eV, and then these last iterations.

```
   1 F= -.15042054E+04 E0= -.15041205E+04  d E =-.169852E+00
   1 F= -.15042942E+04 E0= -.15042136E+04  d E =-.150429E+04
   2 F= -.15043216E+04 E0= -.15042421E+04  d E =-.150432E+04
   3 F= -.15043303E+04 E0= -.15042510E+04  d E =-.150433E+04
   4 F= -.15043358E+04 E0= -.15042571E+04  d E =-.150434E+04
   5 F= -.15043401E+04 E0= -.15042617E+04  d E =-.150434E+04
   6 F= -.15043427E+04 E0= -.15042645E+04  d E =-.150434E+04
   7 F= -.15043451E+04 E0= -.15042674E+04  d E =-.150435E+04
   8 F= -.15043467E+04 E0= -.15042699E+04  d E =-.150435E+04
   9 F= -.15043487E+04 E0= -.15042718E+04  d E =-.150435E+04
  10 F= -.15043457E+04 E0= -.15042688E+04  d E =-.150435E+04
  11 F= -.15043500E+04 E0= -.15042736E+04  d E =-.150435E+04
  12 F= -.15043495E+04 E0= -.15042737E+04  d E =-.150435E+04
  13 F= -.15043515E+04 E0= -.15042759E+04  d E =-.150435E+04
  14 F= -.15043520E+04 E0= -.15042765E+04  d E =-.150435E+04
  15 F= -.15043528E+04 E0= -.15042777E+04  d E =-.150435E+04
  16 F= -.15043530E+04 E0= -.15042790E+04  d E =-.150435E+04
   1 F= -.15043543E+04 E0= -.15042800E+04  d E =-.148468E+00

       N       E                     dE             d eps       ncg     rms          rms(c)
...
DAV:   7    -0.150435370241E+04   -0.34042E-03   -0.78924E-03  4704   0.718E-01    0.929E-02
DAV:   8    -0.150435403477E+04   -0.33236E-03   -0.50538E-03  3840   0.405E-01    0.672E-02
DAV:   9    -0.150435418727E+04   -0.15250E-03   -0.20624E-03  3248   0.269E-01    0.424E-02
DAV:  10    -0.150435436086E+04   -0.17359E-03   -0.24238E-03  3696   0.185E-01    0.410E-02
DAV:  11    -0.150435429652E+04    0.64339E-04   -0.20968E-03  3216   0.126E-01    0.263E-02
DAV:  12    -0.150435428325E+04    0.13273E-04   -0.77188E-04  2560   0.833E-02
   1 F= -.15043543E+04 E0= -.15042800E+04  d E =-.148468E+00

  free  energy   TOTEN  =     -1504.35428325 eV
  energy  without entropy=    -1504.20581542  energy(sigma->0) =    -1504.28004933
```

It started from PET-MAD's structure, slightly shaken. In 18 steps F fell by 0.15 eV, E0 ended at −1504.2801 eV, and the largest force ended at 0.030 eV/Å. The relaxation and the second sampling of k took 251 min of wall time on 16 CPU cores.

Its atoms are Si 1 to 21, Cu 22 to 60, Ga 61 to 64, Sb 65 to 88 and La 89 to 96. These are the relaxed atoms nearest to the defect, and any others that moved far.

| Atom | From the defect (Å) | Offset x, y, z (Å) | Moved (Å) |
|---|---|---|---|
| Si21 (the defect's) | 0.00 | 0.00 0.00 0.00 | 0.29 |
| Cu48 | 2.47 | −1.69 −0.69 −1.67 | 0.07 |
| Cu39 | 2.50 | −0.80 1.81 −1.52 | 0.06 |
| Si12 | 2.55 | 0.68 0.13 −2.46 | 0.06 |
| Cu49 | 2.60 | 0.48 −2.09 −1.47 | 0.04 |
| Sb80 | 2.80 | −0.18 −2.49 1.28 | 0.29 |
| Sb75 | 2.98 | −1.52 1.81 1.82 | 0.36 |
| Cu33 | 3.02 | −2.82 1.06 −0.25 | 0.16 |
| Sb83 | 3.02 | 1.28 2.73 0.18 | 0.06 |
| La95 | 3.14 | 1.54 0.48 2.70 | 0.11 |
| Sb65 | 3.28 | 2.92 −1.47 0.25 | 0.12 |
| Cu52 | 3.46 | 3.27 1.08 −0.28 | 0.11 |
| Sb77 | 3.74 | −3.45 −1.45 0.20 | 0.12 |
| Cu41 | 4.05 | −1.28 3.84 −0.02 | 0.07 |

E_defect − E_perfect = −1504.2801 − (−1507.2358) = 2.956 eV.

With the second sampling of k the same atoms gave this.

```
   1 F= -.15044291E+04 E0= -.15043533E+04  d E =-.151518E+00
```

There the difference is −1504.3534 − (−1507.3486) = 2.995 eV, which is the one used, as that mesh is denser. The error bar is √(0.039² + 0.001²), which is rounded to 0.04 eV.

Against the pure elements, E_f = 2.995 − (−8.702) + (−10.538) = 1.16 ± 0.04 eV. It becomes 1.16 − (0.15) + (0.02) = 1.03 eV when fixed by the rival phases.

#### The Si-on-Ga antisite, on site Ga1

##### Charge 0

VASP printed this energy after each step of the relaxation, in eV, and then these last iterations.

```
   1 F= -.15043246E+04 E0= -.15042430E+04  d E =-.163214E+00
   1 F= -.15044029E+04 E0= -.15043227E+04  d E =-.150440E+04
   2 F= -.15044166E+04 E0= -.15043364E+04  d E =-.150442E+04
   3 F= -.15044213E+04 E0= -.15043413E+04  d E =-.150442E+04
   4 F= -.15044249E+04 E0= -.15043449E+04  d E =-.150442E+04
   5 F= -.15044264E+04 E0= -.15043462E+04  d E =-.150443E+04
   6 F= -.15044284E+04 E0= -.15043484E+04  d E =-.150443E+04
   7 F= -.15044283E+04 E0= -.15043483E+04  d E =-.150443E+04
   8 F= -.15044285E+04 E0= -.15043485E+04  d E =-.150443E+04
   9 F= -.15038837E+04 E0= -.15038036E+04  d E =-.150388E+04
  10 F= -.15044228E+04 E0= -.15043431E+04  d E =-.150442E+04
  11 F= -.15044203E+04 E0= -.15043408E+04  d E =-.150442E+04
  12 F= -.15044260E+04 E0= -.15043467E+04  d E =-.150443E+04
   1 F= -.15044259E+04 E0= -.15043466E+04  d E =-.158632E+00

       N       E                     dE             d eps       ncg     rms          rms(c)
DAV:   1    -0.150442753698E+04   -0.15044E+04   -0.13250E-02  6088   0.404E-01    0.120E-01
DAV:   2    -0.150442636404E+04    0.11729E-02   -0.12331E-02  5616   0.852E-01    0.108E-01
DAV:   3    -0.150442599649E+04    0.36754E-03   -0.24124E-03  4088   0.683E-01    0.416E-02
DAV:   4    -0.150442592621E+04    0.70284E-04   -0.43298E-04  2680   0.235E-01
   1 F= -.15044259E+04 E0= -.15043466E+04  d E =-.158632E+00

  free  energy   TOTEN  =     -1504.42592621 eV
  energy  without entropy=    -1504.26729375  energy(sigma->0) =    -1504.34660998
```

It started from PET-MAD's structure, slightly shaken. In 14 steps F fell by 0.10 eV, E0 ended at −1504.3466 eV, and the largest force ended at 0.056 eV/Å. The relaxation and the second sampling of k took 137 min of wall time on 16 CPU cores.

Its atoms are Si 1 to 21, Cu 22 to 61, Ga 62 to 64, Sb 65 to 88 and La 89 to 96. These are the relaxed atoms nearest to the defect, and any others that moved far.

| Atom | From the defect (Å) | Offset x, y, z (Å) | Moved (Å) |
|---|---|---|---|
| Si21 (the defect's) | 0.00 | 0.00 0.00 0.00 | 0.11 |
| Cu47 | 2.31 | −1.43 −0.51 −1.74 | 0.08 |
| Cu23 | 2.40 | −2.15 −0.75 0.75 | 0.03 |
| Cu42 | 2.54 | −0.44 −0.14 2.49 | 0.04 |
| Sb72 | 2.64 | 0.24 2.27 1.34 | 0.06 |
| Sb78 | 2.65 | 1.62 −1.59 1.37 | 0.08 |
| Sb79 | 3.13 | 2.81 0.99 −0.93 | 0.04 |
| La92 | 3.22 | 0.07 2.22 −2.34 | 0.06 |
| La94 | 3.27 | 1.47 −1.64 −2.41 | 0.06 |
| Sb73 | 3.61 | −1.95 −2.90 −0.90 | 0.02 |
| Sb67 | 3.63 | −3.36 1.02 −0.91 | 0.01 |
| Sb74 | 3.93 | −1.40 −2.72 2.46 | 0.06 |
| Sb69 | 3.94 | −2.81 1.25 2.47 | 0.02 |
| Cu34 | 4.09 | 2.57 3.09 0.73 | 0.06 |

E_defect − E_perfect = −1504.3466 − (−1507.2358) = 2.889 eV.

With the second sampling of k the same atoms gave this.

```
   1 F= -.15045497E+04 E0= -.15044726E+04  d E =-.154314E+00
```

There the difference is −1504.4725 − (−1507.3486) = 2.876 eV, which is the one used, as that mesh is denser. The error bar is √(0.013² + 0.009²), which is rounded to 0.02 eV.

Against the pure elements, E_f = 2.876 − (−8.702) + (−11.032) = 0.55 ± 0.02 eV. It becomes 0.55 − (0.15) + (−0.25) = 0.15 eV when fixed by the rival phases.

#### The Si-on-Sb antisite, on site Sb9

##### Charge 0

VASP printed this energy after each step of the relaxation, in eV, and then these last iterations.

```
   1 F= -.14902764E+04 E0= -.14902098E+04  d E =-.133164E+00
   1 F= -.14903352E+04 E0= -.14902694E+04  d E =-.149034E+04
   2 F= -.14903487E+04 E0= -.14902824E+04  d E =-.149035E+04
   3 F= -.14903534E+04 E0= -.14902874E+04  d E =-.149035E+04
   4 F= -.14903556E+04 E0= -.14902899E+04  d E =-.149036E+04
   5 F= -.14903564E+04 E0= -.14902909E+04  d E =-.149036E+04
   6 F= -.14903574E+04 E0= -.14902918E+04  d E =-.149036E+04
   7 F= -.14903578E+04 E0= -.14902924E+04  d E =-.149036E+04
   8 F= -.14903551E+04 E0= -.14902899E+04  d E =-.149036E+04
   9 F= -.14903568E+04 E0= -.14902917E+04  d E =-.149036E+04
  10 F= -.14903468E+04 E0= -.14902818E+04  d E =-.149035E+04
  11 F= -.14903580E+04 E0= -.14902928E+04  d E =-.149036E+04
   1 F= -.14903580E+04 E0= -.14902926E+04  d E =-.130812E+00

       N       E                     dE             d eps       ncg     rms          rms(c)
...
DAV:   6    -0.149035701819E+04   -0.16449E-03   -0.31803E-02  4888   0.157E+00    0.214E-01
DAV:   7    -0.149035717910E+04   -0.16092E-03   -0.10713E-02  4432   0.989E-01    0.114E-01
DAV:   8    -0.149035755723E+04   -0.37813E-03   -0.54059E-03  4224   0.509E-01    0.847E-02
DAV:   9    -0.149035792176E+04   -0.36453E-03   -0.43524E-03  4072   0.374E-01    0.652E-02
DAV:  10    -0.149035794851E+04   -0.26757E-04   -0.35331E-03  4448   0.210E-01    0.447E-02
DAV:  11    -0.149035799093E+04   -0.42412E-04   -0.56068E-04  2592   0.850E-02
   1 F= -.14903580E+04 E0= -.14902926E+04  d E =-.130812E+00

  free  energy   TOTEN  =     -1490.35799093 eV
  energy  without entropy=    -1490.22717930  energy(sigma->0) =    -1490.29258511
```

It started from PET-MAD's structure, slightly shaken. In 13 steps F fell by 0.08 eV, E0 ended at −1490.2926 eV, and the largest force ended at 0.037 eV/Å. The relaxation and the second sampling of k took 160 min of wall time on 16 CPU cores.

Its atoms are Si 1 to 21, Cu 22 to 61, Ga 62 to 65, Sb 66 to 88 and La 89 to 96. These are the relaxed atoms nearest to the defect, and any others that moved far.

| Atom | From the defect (Å) | Offset x, y, z (Å) | Moved (Å) |
|---|---|---|---|
| Si21 (the defect's) | 0.00 | 0.00 0.00 0.00 | 0.01 |
| Cu27 | 2.40 | 0.44 2.21 −0.84 | 0.17 |
| Cu37 | 2.43 | 1.75 −1.44 −0.86 | 0.16 |
| Cu56 | 2.47 | 0.53 0.17 −2.41 | 0.19 |
| Cu54 | 2.49 | 1.07 −1.64 1.54 | 0.20 |
| Cu43 | 2.53 | −0.20 1.99 1.56 | 0.19 |
| Ga65 | 2.84 | −2.58 −0.89 0.77 | 0.17 |
| La96 | 3.28 | −1.29 −2.65 −1.44 | 0.06 |
| La94 | 3.30 | −2.66 1.23 −1.53 | 0.07 |
| Sb86 | 3.36 | 0.53 0.20 3.32 | 0.06 |
| Ga62 | 3.60 | 2.02 2.86 0.82 | 0.04 |
| Ga63 | 3.60 | 3.37 −0.96 0.83 | 0.03 |
| Sb85 | 3.68 | −1.17 −2.63 2.30 | 0.03 |
| Sb79 | 3.70 | −2.54 1.29 2.37 | 0.02 |

E_defect − E_perfect = −1490.2926 − (−1507.2358) = 16.943 eV.

With the second sampling of k the same atoms gave this.

```
   1 F= -.14904447E+04 E0= -.14903863E+04  d E =-.116732E+00
```

There the difference is −1490.3863 − (−1507.3486) = 16.962 eV, which is the one used, as that mesh is denser. The error bar is √(0.019² + 0.001²), which is rounded to 0.02 eV.

Against the pure elements, E_f = 16.962 − (−8.702) + (−25.542) = 0.12 ± 0.02 eV. It becomes 0.12 − (0.15) + (0.15) = 0.12 eV when fixed by the rival phases.

#### The Si-on-La antisite, on site La2

##### Charge 0

VASP printed this energy after each step of the relaxation, in eV, and then these last iterations.

```
   1 F= -.14820404E+04 E0= -.14819698E+04  d E =-.141154E+00
   1 F= -.14821141E+04 E0= -.14820459E+04  d E =-.148211E+04
   2 F= -.14821303E+04 E0= -.14820617E+04  d E =-.148213E+04
   3 F= -.14821343E+04 E0= -.14820652E+04  d E =-.148213E+04
   4 F= -.14821358E+04 E0= -.14820670E+04  d E =-.148214E+04
   5 F= -.14821345E+04 E0= -.14820660E+04  d E =-.148213E+04
   6 F= -.14821384E+04 E0= -.14820701E+04  d E =-.148214E+04
   7 F= -.14821186E+04 E0= -.14820501E+04  d E =-.148212E+04
   8 F= -.14821387E+04 E0= -.14820701E+04  d E =-.148214E+04
   9 F= -.14821320E+04 E0= -.14820633E+04  d E =-.148213E+04
  10 F= -.14821395E+04 E0= -.14820709E+04  d E =-.148214E+04
  11 F= -.14821368E+04 E0= -.14820682E+04  d E =-.148214E+04
  12 F= -.14821401E+04 E0= -.14820715E+04  d E =-.148214E+04
   1 F= -.14821397E+04 E0= -.14820710E+04  d E =-.137255E+00

       N       E                     dE             d eps       ncg     rms          rms(c)
...
DAV:   5    -0.148213833170E+04   -0.30125E-02   -0.51961E-02  4664   0.222E+00    0.354E-01
DAV:   6    -0.148213876031E+04   -0.42861E-03   -0.22350E-02  4464   0.190E+00    0.218E-01
DAV:   7    -0.148213891988E+04   -0.15957E-03   -0.93060E-03  4632   0.110E+00    0.120E-01
DAV:   8    -0.148213931770E+04   -0.39782E-03   -0.62570E-03  4120   0.583E-01    0.658E-02
DAV:   9    -0.148213962801E+04   -0.31030E-03   -0.32391E-03  3792   0.295E-01    0.496E-02
DAV:  10    -0.148213965041E+04   -0.22402E-04   -0.10727E-03  3112   0.175E-01
   1 F= -.14821397E+04 E0= -.14820710E+04  d E =-.137255E+00

  free  energy   TOTEN  =     -1482.13965041 eV
  energy  without entropy=    -1482.00239535  energy(sigma->0) =    -1482.07102288
```

It started from PET-MAD's structure, slightly shaken. In 14 steps F fell by 0.10 eV, E0 ended at −1482.0710 eV, and the largest force ended at 0.053 eV/Å. The relaxation and the second sampling of k took 113 min of wall time on 16 CPU cores.

Its atoms are Si 1 to 21, Cu 22 to 61, Ga 62 to 65, Sb 66 to 89 and La 90 to 96. These are the relaxed atoms nearest to the defect, and any others that moved far.

| Atom | From the defect (Å) | Offset x, y, z (Å) | Moved (Å) |
|---|---|---|---|
| Si21 (the defect's) | 0.00 | 0.00 0.00 0.00 | 1.00 |
| Cu36 | 2.45 | −2.35 −0.28 −0.61 | 0.07 |
| Cu57 | 2.54 | −1.09 −2.06 1.01 | 0.10 |
| Si18 | 2.54 | −0.81 −2.00 −1.33 | 0.21 |
| Sb89 | 2.84 | 1.74 −1.04 −1.98 | 0.17 |
| Ga65 | 2.87 | 0.48 −1.15 2.58 | 0.35 |
| Si13 | 3.07 | −2.00 2.03 −1.16 | 0.04 |
| Cu47 | 3.28 | −2.48 1.86 1.08 | 0.07 |
| Ga64 | 3.59 | −0.76 2.28 2.67 | 0.20 |
| Sb74 | 3.62 | −2.98 −0.51 1.99 | 0.10 |
| La96 | 3.69 | 1.87 −3.14 0.49 | 0.06 |
| La94 | 3.69 | −0.98 0.20 −3.56 | 0.02 |
| Sb83 | 3.71 | 0.29 3.01 −2.15 | 0.04 |
| Cu45 | 3.73 | 2.33 1.45 −2.53 | 0.08 |

E_defect − E_perfect = −1482.0710 − (−1507.2358) = 25.165 eV.

With the second sampling of k the same atoms gave this.

```
   1 F= -.14822295E+04 E0= -.14821707E+04  d E =-.117498E+00
```

There the difference is −1482.1707 − (−1507.3486) = 25.178 eV, which is the one used, as that mesh is denser. The error bar is √(0.013² + 0.002²), which is rounded to 0.02 eV.

Against the pure elements, E_f = 25.178 − (−8.702) + (−29.542) = 4.34 ± 0.02 eV. It becomes 4.34 − (0.15) + (−3.10) = 1.09 eV when fixed by the rival phases.

#### The Cu vacancy, on site Cu13

##### Charge 0

VASP printed this energy after each step of the relaxation, in eV, and then these last iterations.

```
   1 F= -.14968194E+04 E0= -.14967558E+04  d E =-.127180E+00
   1 F= -.14968821E+04 E0= -.14968194E+04  d E =-.149688E+04
   2 F= -.14968934E+04 E0= -.14968299E+04  d E =-.149689E+04
   3 F= -.14969011E+04 E0= -.14968380E+04  d E =-.149690E+04
   4 F= -.14969031E+04 E0= -.14968401E+04  d E =-.149690E+04
   5 F= -.14969045E+04 E0= -.14968418E+04  d E =-.149690E+04
   6 F= -.14969014E+04 E0= -.14968393E+04  d E =-.149690E+04
   7 F= -.14969054E+04 E0= -.14968430E+04  d E =-.149691E+04
   8 F= -.14969048E+04 E0= -.14968422E+04  d E =-.149690E+04
   9 F= -.14969060E+04 E0= -.14968434E+04  d E =-.149691E+04
  10 F= -.14969048E+04 E0= -.14968423E+04  d E =-.149690E+04
  11 F= -.14969062E+04 E0= -.14968438E+04  d E =-.149691E+04
   1 F= -.14969060E+04 E0= -.14968435E+04  d E =-.125074E+00

       N       E                     dE             d eps       ncg     rms          rms(c)
...
DAV:   4    -0.149690470792E+04    0.22223E-02   -0.34721E-02  4936   0.183E+00    0.197E-01
DAV:   5    -0.149690541686E+04   -0.70894E-03   -0.13916E-02  5080   0.907E-01    0.104E-01
DAV:   6    -0.149690589712E+04   -0.48026E-03   -0.66931E-03  4328   0.595E-01    0.913E-02
DAV:   7    -0.149690674982E+04   -0.85270E-03   -0.11128E-02  5600   0.428E-01    0.957E-02
DAV:   8    -0.149690597341E+04    0.77641E-03   -0.81231E-03  5536   0.203E-01    0.577E-02
DAV:   9    -0.149690602471E+04   -0.51296E-04   -0.68937E-04  2568   0.673E-02
   1 F= -.14969060E+04 E0= -.14968435E+04  d E =-.125074E+00

  free  energy   TOTEN  =     -1496.90602471 eV
  energy  without entropy=    -1496.78095111  energy(sigma->0) =    -1496.84348791
```

It started from PET-MAD's structure, slightly shaken. In 13 steps F fell by 0.09 eV, E0 ended at −1496.8435 eV, and the largest force ended at 0.075 eV/Å. The relaxation and the second sampling of k took 138 min of wall time on 16 CPU cores.

Its atoms are Si 1 to 20, Cu 21 to 59, Ga 60 to 63, Sb 64 to 87 and La 88 to 95. These are the relaxed atoms nearest to the defect, and any others that moved far.

| Atom | From the defect (Å) | Offset x, y, z (Å) | Moved (Å) |
|---|---|---|---|
| Ga61 | 2.28 | 2.02 0.71 −0.78 | 0.23 |
| Sb83 | 2.42 | −2.18 −0.79 0.70 | 0.17 |
| Sb68 | 2.52 | 0.71 −1.83 1.58 | 0.17 |
| Sb85 | 2.55 | −0.60 1.90 1.59 | 0.13 |
| Cu31 | 2.55 | 1.75 0.60 1.76 | 0.03 |
| Sb84 | 2.61 | −1.12 1.74 −1.59 | 0.08 |
| Sb66 | 2.65 | 0.24 −2.09 −1.62 | 0.07 |
| Cu36 | 2.72 | 0.65 0.22 −2.64 | 0.07 |
| Sb65 | 3.90 | 2.39 3.00 0.68 | 0.05 |
| Sb71 | 3.92 | 3.77 −0.87 0.65 | 0.04 |
| Ga63 | 4.03 | −3.87 0.79 −0.81 | 0.06 |
| Ga60 | 4.04 | −2.48 −3.08 −0.81 | 0.06 |
| La95 | 4.10 | −2.49 −0.90 −3.13 | 0.02 |
| Cu22 | 4.16 | 1.39 −3.92 0.00 | 0.04 |

E_defect − E_perfect = −1496.8435 − (−1507.2358) = 10.392 eV.

With the second sampling of k the same atoms gave this.

```
   1 F= -.14969863E+04 E0= -.14969292E+04  d E =-.114207E+00
```

There the difference is −1496.9292 − (−1507.3486) = 10.419 eV, which is the one used, as that mesh is denser. The error bar is √(0.027² + 0.001²), which is rounded to 0.03 eV.

Against the pure elements, E_f = 10.419 + (−10.538) = −0.12 ± 0.03 eV. It becomes −0.12 + (0.02) = −0.10 eV when fixed by the rival phases.

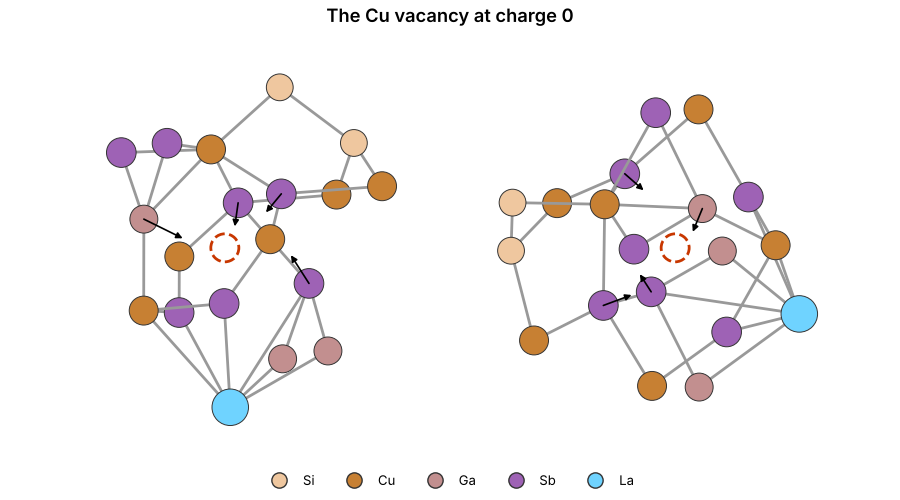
The relaxed atoms within 4.5 Å of the Cu vacancy at charge 0, in two views. The dashed ring is the site that was emptied. An arrow starts at an atom's new place and shows the move that brought it there, 5 times enlarged, where that is over 0.1 Å.

#### The Cu-on-Si antisite, on site Si5

##### Charge 0

VASP printed this energy after each step of the relaxation, in eV, and then these last iterations.

```
   1 F= -.15090475E+04 E0= -.15089816E+04  d E =-.131762E+00
   1 F= -.15091293E+04 E0= -.15090654E+04  d E =-.150913E+04
   2 F= -.15091553E+04 E0= -.15090915E+04  d E =-.150916E+04
   3 F= -.15091655E+04 E0= -.15091024E+04  d E =-.150917E+04
   4 F= -.15091714E+04 E0= -.15091083E+04  d E =-.150917E+04
   5 F= -.15091726E+04 E0= -.15091095E+04  d E =-.150917E+04
   6 F= -.15091749E+04 E0= -.15091119E+04  d E =-.150917E+04
   7 F= -.15091746E+04 E0= -.15091117E+04  d E =-.150917E+04
   8 F= -.15091747E+04 E0= -.15091118E+04  d E =-.150917E+04
   9 F= -.15091758E+04 E0= -.15091131E+04  d E =-.150918E+04
   1 F= -.15091762E+04 E0= -.15091134E+04  d E =-.125719E+00

       N       E                     dE             d eps       ncg     rms          rms(c)
...
DAV:   6    -0.150917580401E+04   -0.75460E-03   -0.14596E-02  4456   0.138E+00    0.191E-01
DAV:   7    -0.150917585083E+04   -0.46817E-04   -0.60993E-03  4352   0.960E-01    0.994E-02
DAV:   8    -0.150917601460E+04   -0.16377E-03   -0.36871E-03  4056   0.525E-01    0.445E-02
DAV:   9    -0.150917660400E+04   -0.58940E-03   -0.68321E-03  5464   0.256E-01    0.637E-02
DAV:  10    -0.150917616725E+04    0.43675E-03   -0.48123E-03  4624   0.163E-01    0.268E-02
DAV:  11    -0.150917621553E+04   -0.48285E-04   -0.55440E-04  2432   0.587E-02
   1 F= -.15091762E+04 E0= -.15091134E+04  d E =-.125719E+00

  free  energy   TOTEN  =     -1509.17621553 eV
  energy  without entropy=    -1509.05049621  energy(sigma->0) =    -1509.11335587
```

It started from PET-MAD's structure, slightly shaken. In 11 steps F fell by 0.13 eV, E0 ended at −1509.1134 eV, and the largest force ended at 0.019 eV/Å. The relaxation and the second sampling of k took 159 min of wall time on 16 CPU cores.

Its atoms are Si 1 to 19, Cu 20 to 60, Ga 61 to 64, Sb 65 to 88 and La 89 to 96. These are the relaxed atoms nearest to the defect, and any others that moved far.

| Atom | From the defect (Å) | Offset x, y, z (Å) | Moved (Å) |
|---|---|---|---|
| Cu40 (the defect's) | 0.00 | 0.00 0.00 0.00 | 0.11 |
| Si4 | 2.38 | −2.24 −0.77 0.23 | 0.01 |
| Si6 | 2.42 | −0.63 1.89 1.37 | 0.14 |
| Si11 | 2.48 | 0.81 −1.81 1.50 | 0.12 |
| Cu49 | 2.50 | 1.77 −1.56 −0.83 | 0.10 |
| Cu41 | 2.51 | 0.62 0.28 −2.42 | 0.17 |
| Cu38 | 2.53 | 0.33 2.36 −0.85 | 0.06 |
| Cu43 | 2.59 | 2.37 0.88 −0.59 | 0.05 |
| Cu47 | 2.59 | 1.00 0.39 2.36 | 0.03 |
| Sb74 | 3.08 | −0.47 −2.14 −2.17 | 0.28 |
| Sb69 | 3.26 | −1.79 1.53 −2.25 | 0.16 |
| Si7 | 3.48 | −1.45 −2.67 1.69 | 0.02 |
| Si2 | 3.55 | −2.91 1.19 1.64 | 0.02 |
| Si12 | 3.86 | 3.28 1.20 1.65 | 0.04 |

E_defect − E_perfect = −1509.1134 − (−1507.2358) = −1.878 eV.

With the second sampling of k the same atoms gave this.

```
   1 F= -.15092737E+04 E0= -.15092198E+04  d E =-.107776E+00
```

There the difference is −1509.2198 − (−1507.3486) = −1.871 eV, which is the one used, as that mesh is denser. The error bar is √(0.006² + 0.001²), which is rounded to 0.01 eV.

Against the pure elements, E_f = −1.871 + (−8.702) − (−10.538) = −0.04 ± 0.01 eV. It becomes −0.04 + (0.15) − (0.02) = 0.09 eV when fixed by the rival phases.

#### The Cu-on-Ga antisite, on site Ga2

##### Charge 0

VASP printed this energy after each step of the relaxation, in eV, and then these last iterations.

```
   1 F= -.15065776E+04 E0= -.15065152E+04  d E =-.124871E+00
   1 F= -.15066380E+04 E0= -.15065780E+04  d E =-.150664E+04
   2 F= -.15066507E+04 E0= -.15065907E+04  d E =-.150665E+04
   3 F= -.15066536E+04 E0= -.15065937E+04  d E =-.150665E+04
   4 F= -.15066560E+04 E0= -.15065962E+04  d E =-.150666E+04
   5 F= -.15066570E+04 E0= -.15065973E+04  d E =-.150666E+04
   6 F= -.15066532E+04 E0= -.15065938E+04  d E =-.150665E+04
   7 F= -.15066580E+04 E0= -.15065984E+04  d E =-.150666E+04
   1 F= -.15066579E+04 E0= -.15065983E+04  d E =-.119256E+00

       N       E                     dE             d eps       ncg     rms          rms(c)
...
DAV:   5    -0.150665560252E+04   -0.19224E-02   -0.60965E-02  5112   0.225E+00    0.286E-01
DAV:   6    -0.150665654449E+04   -0.94196E-03   -0.24130E-02  4416   0.161E+00    0.204E-01
DAV:   7    -0.150665691793E+04   -0.37344E-03   -0.11529E-02  4528   0.951E-01    0.110E-01
DAV:   8    -0.150665763030E+04   -0.71238E-03   -0.87786E-03  4720   0.493E-01    0.702E-02
DAV:   9    -0.150665777749E+04   -0.14718E-03   -0.21116E-03  3472   0.280E-01    0.443E-02
DAV:  10    -0.150665793837E+04   -0.16088E-03   -0.18336E-03  3768   0.183E-01
   1 F= -.15066579E+04 E0= -.15065983E+04  d E =-.119256E+00

  free  energy   TOTEN  =     -1506.65793837 eV
  energy  without entropy=    -1506.53868223  energy(sigma->0) =    -1506.59831030
```

It started from PET-MAD's structure, slightly shaken. In 9 steps F fell by 0.08 eV, E0 ended at −1506.5983 eV, and the largest force ended at 0.043 eV/Å. The relaxation and the second sampling of k took 86 min of wall time on 16 CPU cores.

Its atoms are Si 1 to 20, Cu 21 to 61, Ga 62 to 64, Sb 65 to 88 and La 89 to 96. These are the relaxed atoms nearest to the defect, and any others that moved far.

| Atom | From the defect (Å) | Offset x, y, z (Å) | Moved (Å) |
|---|---|---|---|
| Cu61 (the defect's) | 0.00 | 0.00 0.00 0.00 | 0.17 |
| Cu56 | 2.47 | −1.66 −0.61 −1.73 | 0.03 |
| Cu33 | 2.51 | −2.24 −0.82 0.78 | 0.17 |
| Sb78 | 2.60 | 0.00 2.14 1.49 | 0.08 |
| Sb84 | 2.62 | 1.35 −1.70 1.46 | 0.08 |
| Cu51 | 2.68 | −0.59 −0.23 2.61 | 0.04 |
| Sb85 | 2.73 | 2.47 0.85 −0.77 | 0.11 |
| La96 | 3.13 | 1.17 −1.80 −2.27 | 0.08 |
| La94 | 3.15 | −0.20 2.10 −2.33 | 0.07 |
| Sb73 | 3.74 | −3.54 0.91 −0.80 | 0.04 |
| Sb79 | 3.76 | −2.15 −2.97 −0.83 | 0.03 |
| Cu42 | 3.92 | 2.34 3.03 0.86 | 0.03 |
| Cu53 | 3.94 | 3.74 −0.88 0.86 | 0.02 |
| Sb74 | 4.07 | −2.97 1.12 2.55 | 0.04 |

E_defect − E_perfect = −1506.5983 − (−1507.2358) = 0.637 eV.

With the second sampling of k the same atoms gave this.

```
   1 F= -.15067272E+04 E0= -.15066700E+04  d E =-.114380E+00
```

There the difference is −1506.6700 − (−1507.3486) = 0.679 eV, which is the one used, as that mesh is denser. The error bar is √(0.041² + 0.001²), which is rounded to 0.04 eV.

Against the pure elements, E_f = 0.679 − (−10.538) + (−11.032) = 0.18 ± 0.04 eV. It becomes 0.18 − (0.02) + (−0.25) = −0.08 eV when fixed by the rival phases.

#### The Cu-on-Sb antisite, on site Sb2

##### Charge 0

VASP printed this energy after each step of the relaxation, in eV, and then these last iterations.

```
   1 F= -.14923468E+04 E0= -.14922828E+04  d E =-.128021E+00
   1 F= -.14924696E+04 E0= -.14924075E+04  d E =-.149247E+04
   2 F= -.14925100E+04 E0= -.14924478E+04  d E =-.149251E+04
   3 F= -.14925219E+04 E0= -.14924607E+04  d E =-.149252E+04
   4 F= -.14925305E+04 E0= -.14924694E+04  d E =-.149253E+04
   5 F= -.14925343E+04 E0= -.14924733E+04  d E =-.149253E+04
   6 F= -.14925361E+04 E0= -.14924753E+04  d E =-.149254E+04
   7 F= -.14925367E+04 E0= -.14924759E+04  d E =-.149254E+04
   8 F= -.14925375E+04 E0= -.14924767E+04  d E =-.149254E+04
   9 F= -.14925377E+04 E0= -.14924769E+04  d E =-.149254E+04
  10 F= -.14925381E+04 E0= -.14924773E+04  d E =-.149254E+04
   1 F= -.14925382E+04 E0= -.14924775E+04  d E =-.121421E+00

       N       E                     dE             d eps       ncg     rms          rms(c)
...
DAV:   3    -0.149253806297E+04    0.11728E-01   -0.58360E-02  5184   0.349E+00    0.340E-01
DAV:   4    -0.149253731235E+04    0.75062E-03   -0.31743E-02  5312   0.155E+00    0.189E-01
DAV:   5    -0.149253790852E+04   -0.59616E-03   -0.95374E-03  5368   0.708E-01    0.975E-02
DAV:   6    -0.149253825688E+04   -0.34837E-03   -0.59109E-03  4936   0.446E-01    0.875E-02
DAV:   7    -0.149253814859E+04    0.10829E-03   -0.38431E-03  4664   0.326E-01    0.464E-02
DAV:   8    -0.149253819065E+04   -0.42063E-04   -0.95871E-04  3096   0.162E-01
   1 F= -.14925382E+04 E0= -.14924775E+04  d E =-.121421E+00

  free  energy   TOTEN  =     -1492.53819065 eV
  energy  without entropy=    -1492.41676989  energy(sigma->0) =    -1492.47748027
```

It started from PET-MAD's structure, slightly shaken. In 12 steps F fell by 0.19 eV, E0 ended at −1492.4775 eV, and the largest force ended at 0.021 eV/Å. The relaxation and the second sampling of k took 136 min of wall time on 16 CPU cores.

Its atoms are Si 1 to 20, Cu 21 to 61, Ga 62 to 65, Sb 66 to 88 and La 89 to 96. These are the relaxed atoms nearest to the defect, and any others that moved far.

| Atom | From the defect (Å) | Offset x, y, z (Å) | Moved (Å) |
|---|---|---|---|
| Cu61 (the defect's) | 0.00 | 0.00 0.00 0.00 | 0.43 |
| Cu49 | 2.49 | −1.01 −0.33 2.24 | 0.09 |
| Ga65 | 2.50 | −0.36 −1.74 −1.76 | 0.55 |
| Ga64 | 2.51 | −1.36 1.19 −1.75 | 0.54 |
| Cu42 | 2.52 | 2.05 0.81 −1.22 | 0.21 |
| Cu51 | 2.62 | −0.74 −2.42 0.65 | 0.03 |
| Cu41 | 2.65 | −2.11 1.46 0.66 | 0.04 |
| Sb86 | 3.03 | 2.80 −1.04 0.49 | 0.23 |
| Cu54 | 3.10 | 1.08 −1.76 2.31 | 0.06 |
| Cu43 | 3.13 | −0.28 2.09 2.32 | 0.04 |
| Sb81 | 3.16 | 1.51 2.72 0.52 | 0.15 |
| Sb75 | 3.26 | −3.03 −1.06 0.58 | 0.12 |
| Si14 | 3.45 | 1.23 0.46 3.19 | 0.02 |
| Sb85 | 3.90 | 2.41 −1.31 −2.77 | 0.02 |

E_defect − E_perfect = −1492.4775 − (−1507.2358) = 14.758 eV.

With the second sampling of k the same atoms gave this.

```
   1 F= -.14925511E+04 E0= -.14924900E+04  d E =-.122285E+00
```

There the difference is −1492.4900 − (−1507.3486) = 14.859 eV, which is the one used, as that mesh is denser. The error bar is √(0.100² + 0.000²), which is rounded to 0.10 eV.

Against the pure elements, E_f = 14.859 − (−10.538) + (−25.542) = −0.15 ± 0.10 eV. It becomes −0.15 − (0.02) + (0.15) = −0.02 eV when fixed by the rival phases.

#### The Cu-on-La antisite, on site La4

##### Charge 0

VASP printed this energy after each step of the relaxation, in eV, and then these last iterations.

```
   1 F= -.14844634E+04 E0= -.14844032E+04  d E =-.120254E+00
   1 F= -.14845412E+04 E0= -.14844823E+04  d E =-.148454E+04
   2 F= -.14845598E+04 E0= -.14845007E+04  d E =-.148456E+04
   3 F= -.14845661E+04 E0= -.14845074E+04  d E =-.148457E+04
   4 F= -.14845689E+04 E0= -.14845100E+04  d E =-.148457E+04
   5 F= -.14845709E+04 E0= -.14845122E+04  d E =-.148457E+04
   6 F= -.14845722E+04 E0= -.14845136E+04  d E =-.148457E+04
   7 F= -.14845685E+04 E0= -.14845104E+04  d E =-.148457E+04
   8 F= -.14845728E+04 E0= -.14845144E+04  d E =-.148457E+04
   1 F= -.14845726E+04 E0= -.14845142E+04  d E =-.116726E+00
   1 F= -.14845732E+04 E0= -.14845149E+04  d E =-.116666E+00

       N       E                     dE             d eps       ncg     rms          rms(c)
...
DAV:   3    -0.148457121406E+04    0.96392E-01   -0.20704E-01  4772   0.842E+00    0.396E-01
DAV:   4    -0.148457273350E+04   -0.15194E-02   -0.73856E-02  6456   0.147E+00    0.217E-01
DAV:   5    -0.148457303793E+04   -0.30442E-03   -0.12879E-02  4800   0.989E-01    0.137E-01
DAV:   6    -0.148457316854E+04   -0.13061E-03   -0.49721E-03  4464   0.783E-01    0.986E-02
DAV:   7    -0.148457314952E+04    0.19019E-04   -0.23601E-03  3888   0.496E-01    0.567E-02
DAV:   8    -0.148457322068E+04   -0.71163E-04   -0.11664E-03  3368   0.261E-01
   1 F= -.14845732E+04 E0= -.14845149E+04  d E =-.116666E+00

  free  energy   TOTEN  =     -1484.57322068 eV
  energy  without entropy=    -1484.45655466  energy(sigma->0) =    -1484.51488767
```

It started from PET-MAD's structure, slightly shaken. In 11 steps F fell by 0.11 eV, E0 ended at −1484.5149 eV, and the largest force ended at 0.028 eV/Å. The relaxation and the second sampling of k took 102 min of wall time on 16 CPU cores.

Its atoms are Si 1 to 20, Cu 21 to 61, Ga 62 to 65, Sb 66 to 89 and La 90 to 96. These are the relaxed atoms nearest to the defect, and any others that moved far.

| Atom | From the defect (Å) | Offset x, y, z (Å) | Moved (Å) |
|---|---|---|---|
| Cu61 (the defect's) | 0.00 | 0.00 0.00 0.00 | 1.34 |
| Cu45 | 2.43 | −2.23 −0.96 0.00 | 0.23 |
| Si18 | 2.44 | −1.89 1.37 −0.70 | 0.12 |
| Si3 | 2.49 | −0.36 −2.40 −0.54 | 0.06 |
| Sb89 | 2.69 | 0.69 2.17 −1.44 | 0.06 |
| Sb71 | 2.77 | 1.94 −1.36 −1.42 | 0.14 |
| Cu56 | 2.97 | −2.18 1.21 1.60 | 0.12 |
| La96 | 3.18 | −0.75 −0.36 −3.07 | 0.05 |
| Cu26 | 3.23 | −0.83 −2.63 1.70 | 0.07 |
| Ga65 | 3.63 | −0.47 1.62 3.21 | 0.36 |
| Ga62 | 3.86 | 0.76 −1.87 3.29 | 0.22 |
| Sb80 | 3.92 | −2.73 −1.12 2.59 | 0.11 |
| Cu55 | 4.10 | 2.71 3.08 0.01 | 0.04 |
| La95 | 4.14 | −0.65 3.96 1.03 | 0.11 |

E_defect − E_perfect = −1484.5149 − (−1507.2358) = 22.721 eV.

With the second sampling of k the same atoms gave this.

```
   1 F= -.14845765E+04 E0= -.14845240E+04  d E =-.104945E+00
```

There the difference is −1484.5240 − (−1507.3486) = 22.825 eV, which is the one used, as that mesh is denser. The error bar is √(0.104² + 0.000²), which is rounded to 0.11 eV.

Against the pure elements, E_f = 22.825 − (−10.538) + (−29.542) = 3.82 ± 0.11 eV. It becomes 3.82 − (0.02) + (−3.10) = 0.70 eV when fixed by the rival phases.

#### The Ga vacancy, on site Ga2

##### Charge 0

VASP printed this energy after each step of the relaxation, in eV, and then these last iterations.

```
   1 F= -.14957645E+04 E0= -.14956986E+04  d E =-.131732E+00
   1 F= -.14958318E+04 E0= -.14957671E+04  d E =-.149583E+04
   2 F= -.14958450E+04 E0= -.14957804E+04  d E =-.149585E+04
   3 F= -.14958504E+04 E0= -.14957857E+04  d E =-.149585E+04
   4 F= -.14958538E+04 E0= -.14957890E+04  d E =-.149585E+04
   5 F= -.14958572E+04 E0= -.14957924E+04  d E =-.149586E+04
   6 F= -.14958607E+04 E0= -.14957960E+04  d E =-.149586E+04
   7 F= -.14958604E+04 E0= -.14957957E+04  d E =-.149586E+04
   8 F= -.14958615E+04 E0= -.14957966E+04  d E =-.149586E+04
   9 F= -.14958612E+04 E0= -.14957965E+04  d E =-.149586E+04
  10 F= -.14958623E+04 E0= -.14957977E+04  d E =-.149586E+04
  11 F= -.14958617E+04 E0= -.14957969E+04  d E =-.149586E+04
  12 F= -.14958623E+04 E0= -.14957975E+04  d E =-.149586E+04
   1 F= -.14958621E+04 E0= -.14957974E+04  d E =-.129386E+00

       N       E                     dE             d eps       ncg     rms          rms(c)
...
DAV:   6    -0.149586122181E+04   -0.36779E-03   -0.23314E-02  4760   0.159E+00    0.164E-01
DAV:   7    -0.149586139970E+04   -0.17789E-03   -0.87113E-03  4552   0.835E-01    0.918E-02
DAV:   8    -0.149586204179E+04   -0.64209E-03   -0.73379E-03  4928   0.363E-01    0.781E-02
DAV:   9    -0.149586289822E+04   -0.85644E-03   -0.12163E-02  6088   0.256E-01    0.954E-02
DAV:  10    -0.149586201264E+04    0.88558E-03   -0.10866E-02  4984   0.207E-01    0.489E-02
DAV:  11    -0.149586213517E+04   -0.12253E-03   -0.11443E-03  3192   0.734E-02
   1 F= -.14958621E+04 E0= -.14957974E+04  d E =-.129386E+00

  free  energy   TOTEN  =     -1495.86213517 eV
  energy  without entropy=    -1495.73274891  energy(sigma->0) =    -1495.79744204
```

It started from PET-MAD's structure, slightly shaken. In 14 steps F fell by 0.10 eV, E0 ended at −1495.7974 eV, and the largest force ended at 0.051 eV/Å. The relaxation and the second sampling of k took 194 min of wall time on 16 CPU cores.

Its atoms are Si 1 to 20, Cu 21 to 60, Ga 61 to 63, Sb 64 to 87 and La 88 to 95. These are the relaxed atoms nearest to the defect, and any others that moved far.

| Atom | From the defect (Å) | Offset x, y, z (Å) | Moved (Å) |
|---|---|---|---|
| Cu33 | 2.28 | −2.01 −0.76 0.76 | 0.23 |
| Cu56 | 2.41 | −1.54 −0.57 −1.76 | 0.03 |
| Sb77 | 2.48 | 0.13 2.05 1.40 | 0.24 |
| Sb83 | 2.51 | 1.40 −1.57 1.38 | 0.23 |
| Cu51 | 2.68 | −0.44 −0.18 2.64 | 0.05 |
| Sb84 | 2.90 | 2.63 0.90 −0.84 | 0.12 |
| La95 | 3.13 | 1.34 −1.73 −2.25 | 0.09 |
| La93 | 3.18 | −0.01 2.17 −2.32 | 0.07 |
| Sb72 | 3.56 | −3.33 0.97 −0.81 | 0.07 |
| Sb78 | 3.60 | −1.95 −2.91 −0.84 | 0.06 |
| Sb73 | 3.94 | −2.79 1.17 2.52 | 0.05 |
| Cu42 | 3.99 | 2.46 3.03 0.83 | 0.10 |
| Cu53 | 4.01 | 3.83 −0.82 0.85 | 0.09 |
| Sb80 | 4.01 | −1.45 −2.77 2.51 | 0.07 |

E_defect − E_perfect = −1495.7974 − (−1507.2358) = 11.438 eV.

With the second sampling of k the same atoms gave this.

```
   1 F= -.14959228E+04 E0= -.14958675E+04  d E =-.110647E+00
```

There the difference is −1495.8675 − (−1507.3486) = 11.481 eV, which is the one used, as that mesh is denser. The error bar is √(0.043² + 0.001²), which is rounded to 0.04 eV.

Against the pure elements, E_f = 11.481 + (−11.032) = 0.45 ± 0.04 eV. It becomes 0.45 + (−0.25) = 0.20 eV when fixed by the rival phases.

#### The Ga-on-Si antisite, on site Si1

##### Charge 0

VASP printed this energy after each step of the relaxation, in eV, and then these last iterations.

```
   1 F= -.15098112E+04 E0= -.15097433E+04  d E =-.135720E+00
   1 F= -.15098658E+04 E0= -.15097982E+04  d E =-.150987E+04
   2 F= -.15098804E+04 E0= -.15098125E+04  d E =-.150988E+04
   3 F= -.15098822E+04 E0= -.15098145E+04  d E =-.150988E+04
   4 F= -.15098871E+04 E0= -.15098196E+04  d E =-.150989E+04
   5 F= -.15098788E+04 E0= -.15098119E+04  d E =-.150988E+04
   6 F= -.15098875E+04 E0= -.15098203E+04  d E =-.150989E+04
   7 F= -.15098787E+04 E0= -.15098110E+04  d E =-.150988E+04
   8 F= -.15098885E+04 E0= -.15098212E+04  d E =-.150989E+04
   9 F= -.15098883E+04 E0= -.15098213E+04  d E =-.150989E+04
  10 F= -.15098898E+04 E0= -.15098226E+04  d E =-.150989E+04
  11 F= -.15098884E+04 E0= -.15098209E+04  d E =-.150989E+04
  12 F= -.15088971E+04 E0= -.15088232E+04  d E =-.150890E+04
   1 F= -.15098884E+04 E0= -.15098211E+04  d E =-.134723E+00

       N       E                     dE             d eps       ncg     rms          rms(c)
...
DAV:  24    -0.150989035364E+04    0.33209E-03   -0.61431E-03  5368   0.193E-01    0.295E-01
DAV:  25    -0.150989001459E+04    0.33905E-03   -0.32834E-04  2408   0.110E-01    0.281E-01
DAV:  26    -0.150988993520E+04    0.79394E-04   -0.60464E-03  5008   0.248E-01    0.252E-01
DAV:  27    -0.150988912020E+04    0.81499E-03   -0.66202E-03  4880   0.176E-01    0.220E-01
DAV:  28    -0.150988850440E+04    0.61581E-03   -0.93387E-04  3008   0.291E-01    0.170E-01
DAV:  29    -0.150988844555E+04    0.58852E-04   -0.13711E-03  3816   0.101E-01
   1 F= -.15098884E+04 E0= -.15098211E+04  d E =-.134723E+00

  free  energy   TOTEN  =     -1509.88844555 eV
  energy  without entropy=    -1509.75372254  energy(sigma->0) =    -1509.82108404
```

It started from PET-MAD's structure, slightly shaken. In 14 steps F fell by 0.08 eV, E0 ended at −1509.8211 eV, and the largest force ended at 0.060 eV/Å. The relaxation and the second sampling of k took 290 min of wall time on 16 CPU cores.

Its atoms are Si 1 to 19, Cu 20 to 59, Ga 60 to 64, Sb 65 to 88 and La 89 to 96. These are the relaxed atoms nearest to the defect, and any others that moved far.

| Atom | From the defect (Å) | Offset x, y, z (Å) | Moved (Å) |
|---|---|---|---|
| Ga62 (the defect's) | 0.00 | 0.00 0.00 0.00 | 0.16 |
| Cu46 | 2.43 | 0.22 2.33 0.64 | 0.07 |
| Cu56 | 2.44 | 1.65 −1.68 0.63 | 0.07 |
| Si7 | 2.45 | −2.31 −0.81 −0.08 | 0.10 |
| Si14 | 2.64 | −0.71 1.93 −1.65 | 0.02 |
| Si19 | 2.65 | 0.69 −1.95 −1.65 | 0.02 |
| Cu47 | 2.67 | 2.37 0.84 0.89 | 0.06 |
| Cu48 | 2.77 | 0.94 0.32 −2.59 | 0.04 |
| Sb77 | 3.32 | −1.47 1.48 2.58 | 0.02 |
| Sb83 | 3.32 | −0.23 −2.14 2.53 | 0.03 |
| Si9 | 3.53 | −1.60 −2.76 −1.52 | 0.02 |
| Si4 | 3.55 | −3.00 1.12 −1.52 | 0.01 |
| Si13 | 3.65 | 3.13 1.10 −1.51 | 0.00 |
| Cu39 | 3.74 | −2.75 −0.97 2.35 | 0.03 |

E_defect − E_perfect = −1509.8211 − (−1507.2358) = −2.585 eV.

With the second sampling of k the same atoms gave this.

```
   1 F= -.15099864E+04 E0= -.15099253E+04  d E =-.122272E+00
```

There the difference is −1509.9253 − (−1507.3486) = −2.577 eV, which is the one used, as that mesh is denser. The error bar is √(0.009² + 0.003²), which is rounded to 0.01 eV.

Against the pure elements, E_f = −2.577 + (−8.702) − (−11.032) = −0.25 ± 0.01 eV. It becomes −0.25 + (0.15) − (−0.25) = 0.15 eV when fixed by the rival phases.

#### The Ga-on-Cu antisite, on site Cu10

##### Charge 0

VASP printed this energy after each step of the relaxation, in eV, and then these last iterations.

```
   1 F= -.15072784E+04 E0= -.15071949E+04  d E =-.166888E+00
   1 F= -.15073642E+04 E0= -.15072858E+04  d E =-.150736E+04
   2 F= -.15073900E+04 E0= -.15073136E+04  d E =-.150739E+04
   3 F= -.15074011E+04 E0= -.15073252E+04  d E =-.150740E+04
   4 F= -.15074064E+04 E0= -.15073309E+04  d E =-.150741E+04
   5 F= -.15074117E+04 E0= -.15073371E+04  d E =-.150741E+04
   6 F= -.15074156E+04 E0= -.15073429E+04  d E =-.150742E+04
   7 F= -.15074138E+04 E0= -.15073440E+04  d E =-.150741E+04
   8 F= -.15074205E+04 E0= -.15073495E+04  d E =-.150742E+04
   9 F= -.15074130E+04 E0= -.15073401E+04  d E =-.150741E+04
  10 F= -.15074230E+04 E0= -.15073518E+04  d E =-.150742E+04
  11 F= -.15074215E+04 E0= -.15073523E+04  d E =-.150742E+04
  12 F= -.15074254E+04 E0= -.15073555E+04  d E =-.150743E+04
  13 F= -.15074255E+04 E0= -.15073548E+04  d E =-.150743E+04
  14 F= -.15074267E+04 E0= -.15073566E+04  d E =-.150743E+04
  15 F= -.15074257E+04 E0= -.15073560E+04  d E =-.150743E+04
  16 F= -.15074268E+04 E0= -.15073569E+04  d E =-.150743E+04
   1 F= -.15074271E+04 E0= -.15073566E+04  d E =-.140948E+00

       N       E                     dE             d eps       ncg     rms          rms(c)
...
DAV:  10    -0.150742695723E+04    0.82890E-03   -0.10333E-02  6096   0.231E-01    0.106E-01
DAV:  11    -0.150742735187E+04   -0.39464E-03   -0.30319E-03  4092   0.130E-01    0.797E-02
DAV:  12    -0.150742702550E+04    0.32637E-03   -0.22946E-03  3568   0.145E-01    0.383E-02
DAV:  13    -0.150742752898E+04   -0.50347E-03   -0.34372E-03  3672   0.151E-01    0.622E-02
DAV:  14    -0.150742700185E+04    0.52713E-03   -0.37782E-03  3456   0.121E-01    0.265E-02
DAV:  15    -0.150742705096E+04   -0.49109E-04   -0.42089E-04  2336   0.511E-02
   1 F= -.15074271E+04 E0= -.15073566E+04  d E =-.140948E+00

  free  energy   TOTEN  =     -1507.42705096 eV
  energy  without entropy=    -1507.28610276  energy(sigma->0) =    -1507.35657686
```

It started from PET-MAD's structure, slightly shaken. In 18 steps F fell by 0.15 eV, E0 ended at −1507.3566 eV, and the largest force ended at 0.047 eV/Å. The relaxation and the second sampling of k took 183 min of wall time on 16 CPU cores.

Its atoms are Si 1 to 20, Cu 21 to 59, Ga 60 to 64, Sb 65 to 88 and La 89 to 96. These are the relaxed atoms nearest to the defect, and any others that moved far.

| Atom | From the defect (Å) | Offset x, y, z (Å) | Moved (Å) |
|---|---|---|---|
| Ga62 (the defect's) | 0.00 | 0.00 0.00 0.00 | 0.37 |
| Cu47 | 2.55 | −1.64 −0.73 −1.81 | 0.05 |
| Cu38 | 2.55 | −0.78 1.78 −1.66 | 0.08 |
| Si12 | 2.68 | 0.68 0.05 −2.59 | 0.06 |
| Sb80 | 2.74 | −0.03 −2.45 1.23 | 0.18 |
| Cu48 | 2.75 | 0.48 −2.18 −1.60 | 0.05 |
| Sb75 | 2.90 | −1.45 1.79 1.76 | 0.38 |
| Sb83 | 2.92 | 1.29 2.61 0.10 | 0.03 |
| Cu32 | 2.95 | −2.76 1.00 −0.32 | 0.15 |
| La95 | 3.18 | 1.64 0.42 2.68 | 0.05 |
| Cu51 | 3.44 | 3.28 0.96 −0.36 | 0.05 |
| Sb65 | 3.45 | 3.07 −1.57 0.22 | 0.21 |
| Sb77 | 3.65 | −3.32 −1.52 0.13 | 0.06 |
| Cu40 | 3.98 | −1.21 3.79 −0.11 | 0.05 |

E_defect − E_perfect = −1507.3566 − (−1507.2358) = −0.121 eV.

With the second sampling of k the same atoms gave this.

```
   1 F= -.15075102E+04 E0= -.15074377E+04  d E =-.144918E+00
```

There the difference is −1507.4377 − (−1507.3486) = −0.089 eV, which is the one used, as that mesh is denser. The error bar is √(0.032² + 0.001²), which is rounded to 0.03 eV.

Against the pure elements, E_f = −0.089 + (−10.538) − (−11.032) = 0.41 ± 0.03 eV. It becomes 0.41 + (0.02) − (−0.25) = 0.67 eV when fixed by the rival phases.

#### The Ga-on-Sb antisite, on site Sb10

##### Charge 0

VASP printed this energy after each step of the relaxation, in eV, and then these last iterations.

```
   1 F= -.14931352E+04 E0= -.14930756E+04  d E =-.119267E+00
   1 F= -.14931989E+04 E0= -.14931427E+04  d E =-.149320E+04
   2 F= -.14932136E+04 E0= -.14931575E+04  d E =-.149321E+04
   3 F= -.14932220E+04 E0= -.14931657E+04  d E =-.149322E+04
   4 F= -.14932246E+04 E0= -.14931686E+04  d E =-.149322E+04
   5 F= -.14932256E+04 E0= -.14931699E+04  d E =-.149323E+04
   6 F= -.14932222E+04 E0= -.14931674E+04  d E =-.149322E+04
   7 F= -.14932266E+04 E0= -.14931713E+04  d E =-.149323E+04
   8 F= -.14932260E+04 E0= -.14931705E+04  d E =-.149323E+04
   9 F= -.14932274E+04 E0= -.14931721E+04  d E =-.149323E+04
   1 F= -.14932274E+04 E0= -.14931721E+04  d E =-.110481E+00

       N       E                     dE             d eps       ncg     rms          rms(c)
...
DAV:   3    -0.149322204164E+04    0.11879E+00   -0.24002E-01  4880   0.842E+00    0.380E-01
DAV:   4    -0.149322657481E+04   -0.45332E-02   -0.73153E-02  6336   0.150E+00    0.237E-01
DAV:   5    -0.149322722709E+04   -0.65228E-03   -0.15266E-02  4672   0.128E+00    0.165E-01
DAV:   6    -0.149322719513E+04    0.31960E-04   -0.52452E-03  4376   0.911E-01    0.991E-02
DAV:   7    -0.149322724236E+04   -0.47228E-04   -0.21477E-03  3872   0.478E-01    0.579E-02
DAV:   8    -0.149322736442E+04   -0.12206E-03   -0.17568E-03  3440   0.267E-01
   1 F= -.14932274E+04 E0= -.14931721E+04  d E =-.110481E+00

  free  energy   TOTEN  =     -1493.22736442 eV
  energy  without entropy=    -1493.11688345  energy(sigma->0) =    -1493.17212393
```

It started from PET-MAD's structure, slightly shaken. In 11 steps F fell by 0.09 eV, E0 ended at −1493.1721 eV, and the largest force ended at 0.037 eV/Å. The relaxation and the second sampling of k took 179 min of wall time on 16 CPU cores.

Its atoms are Si 1 to 20, Cu 21 to 60, Ga 61 to 65, Sb 66 to 88 and La 89 to 96. These are the relaxed atoms nearest to the defect, and any others that moved far.

| Atom | From the defect (Å) | Offset x, y, z (Å) | Moved (Å) |
|---|---|---|---|
| Ga65 (the defect's) | 0.00 | 0.00 0.00 0.00 | 0.06 |
| Cu54 | 2.53 | −1.83 −0.68 1.61 | 0.08 |
| Cu42 | 2.67 | −0.75 1.88 −1.74 | 0.05 |
| Cu53 | 2.67 | 0.61 −1.95 −1.73 | 0.06 |
| Cu21 | 2.70 | 0.98 2.51 0.00 | 0.02 |
| Cu29 | 2.75 | 2.17 0.75 1.50 | 0.01 |
| Cu31 | 2.75 | 2.38 −1.36 0.00 | 0.02 |
| Sb67 | 3.32 | 2.98 1.03 −1.06 | 0.08 |
| Sb86 | 3.39 | −0.54 −0.22 −3.34 | 0.08 |
| Si5 | 3.39 | 0.55 2.34 2.39 | 0.02 |
| Sb79 | 3.40 | −3.07 1.04 −1.05 | 0.04 |
| Si14 | 3.42 | −1.73 1.53 2.52 | 0.03 |
| Si10 | 3.43 | 1.94 −1.51 2.39 | 0.02 |
| Si19 | 3.44 | −0.34 −2.32 2.51 | 0.03 |

E_defect − E_perfect = −1493.1721 − (−1507.2358) = 14.064 eV.

With the second sampling of k the same atoms gave this.

```
   1 F= -.14933256E+04 E0= -.14932747E+04  d E =-.101737E+00
```

There the difference is −1493.2747 − (−1507.3486) = 14.074 eV, which is the one used, as that mesh is denser. The error bar is √(0.010² + 0.000²), which is rounded to 0.01 eV.

Against the pure elements, E_f = 14.074 − (−11.032) + (−25.542) = −0.44 ± 0.01 eV. It becomes −0.44 − (−0.25) + (0.15) = −0.04 eV when fixed by the rival phases.

#### The Ga-on-La antisite, on site La4

##### Charge 0

VASP printed this energy after each step of the relaxation, in eV, and then these last iterations.

```
   1 F= -.14851482E+04 E0= -.14850870E+04  d E =-.122525E+00
   1 F= -.14852216E+04 E0= -.14851619E+04  d E =-.148522E+04
   2 F= -.14852390E+04 E0= -.14851796E+04  d E =-.148524E+04
   3 F= -.14852433E+04 E0= -.14851846E+04  d E =-.148524E+04
   4 F= -.14852464E+04 E0= -.14851874E+04  d E =-.148525E+04
   5 F= -.14852479E+04 E0= -.14851891E+04  d E =-.148525E+04
   6 F= -.14852486E+04 E0= -.14851900E+04  d E =-.148525E+04
   7 F= -.14852473E+04 E0= -.14851892E+04  d E =-.148525E+04
   8 F= -.14852492E+04 E0= -.14851909E+04  d E =-.148525E+04
   1 F= -.14852484E+04 E0= -.14851903E+04  d E =-.116231E+00
   1 F= -.14852492E+04 E0= -.14851911E+04  d E =-.116334E+00

       N       E                     dE             d eps       ncg     rms          rms(c)
...
DAV:   4    -0.148524662492E+04    0.62479E-02   -0.73364E-02  5248   0.268E+00    0.272E-01
DAV:   5    -0.148524830288E+04   -0.16780E-02   -0.25894E-02  5356   0.128E+00    0.161E-01
DAV:   6    -0.148524882017E+04   -0.51729E-03   -0.10875E-02  4584   0.989E-01    0.126E-01
DAV:   7    -0.148524892058E+04   -0.10041E-03   -0.45557E-03  3964   0.594E-01    0.713E-02
DAV:   8    -0.148524915551E+04   -0.23493E-03   -0.30098E-03  3792   0.281E-01    0.536E-02
DAV:   9    -0.148524922347E+04   -0.67966E-04   -0.97719E-04  2680   0.170E-01
   1 F= -.14852492E+04 E0= -.14851911E+04  d E =-.116334E+00

  free  energy   TOTEN  =     -1485.24922347 eV
  energy  without entropy=    -1485.13288931  energy(sigma->0) =    -1485.19105639
```

It started from PET-MAD's structure, slightly shaken. In 11 steps F fell by 0.10 eV, E0 ended at −1485.1911 eV, and the largest force ended at 0.027 eV/Å. The relaxation and the second sampling of k took 56 min of wall time on 16 CPU cores.

Its atoms are Si 1 to 20, Cu 21 to 60, Ga 61 to 65, Sb 66 to 89 and La 90 to 96. These are the relaxed atoms nearest to the defect, and any others that moved far.

| Atom | From the defect (Å) | Offset x, y, z (Å) | Moved (Å) |
|---|---|---|---|
| Ga65 (the defect's) | 0.00 | 0.00 0.00 0.00 | 0.55 |
| Cu45 | 2.66 | −2.34 −0.92 −0.88 | 0.04 |
| Cu56 | 2.86 | −2.49 1.20 0.76 | 0.08 |
| Ga64 | 2.97 | −0.76 1.63 2.37 | 0.29 |
| Si18 | 2.99 | −2.17 1.36 −1.55 | 0.09 |
| Si3 | 3.00 | −0.67 −2.53 −1.46 | 0.04 |
| Cu26 | 3.02 | −1.12 −2.69 0.80 | 0.08 |
| Ga61 | 3.06 | 0.49 −1.89 2.37 | 0.28 |
| Sb89 | 3.11 | 0.39 2.09 −2.27 | 0.11 |
| Sb71 | 3.18 | 1.65 −1.46 −2.29 | 0.12 |
| Sb86 | 3.65 | 1.77 2.69 1.70 | 0.10 |
| Sb80 | 3.65 | −3.01 −1.16 1.70 | 0.10 |
| Sb68 | 3.71 | 3.12 −1.09 1.68 | 0.10 |
| Cu55 | 3.94 | 2.43 2.98 −0.85 | 0.02 |

E_defect − E_perfect = −1485.1911 − (−1507.2358) = 22.045 eV.

With the second sampling of k the same atoms gave this.

```
   1 F= -.14852867E+04 E0= -.14852347E+04  d E =-.104017E+00
```

There the difference is −1485.2347 − (−1507.3486) = 22.114 eV, which is the one used, as that mesh is denser. The error bar is √(0.069² + 0.001²), which is rounded to 0.07 eV.

Against the pure elements, E_f = 22.114 − (−11.032) + (−29.542) = 3.60 ± 0.07 eV. It becomes 3.60 − (−0.25) + (−3.10) = 0.75 eV when fixed by the rival phases.

#### The Sb vacancy, on site Sb2

##### Charge 0

VASP printed this energy after each step of the relaxation, in eV, and then these last iterations.

```
   1 F= -.14815333E+04 E0= -.14814717E+04  d E =-.123248E+00
   1 F= -.14816572E+04 E0= -.14815980E+04  d E =-.148166E+04
   2 F= -.14816890E+04 E0= -.14816297E+04  d E =-.148169E+04
   3 F= -.14817000E+04 E0= -.14816409E+04  d E =-.148170E+04
   4 F= -.14817038E+04 E0= -.14816448E+04  d E =-.148170E+04
   5 F= -.14817061E+04 E0= -.14816472E+04  d E =-.148171E+04
   6 F= -.14817063E+04 E0= -.14816475E+04  d E =-.148171E+04
   7 F= -.14817082E+04 E0= -.14816494E+04  d E =-.148171E+04
   1 F= -.14817084E+04 E0= -.14816496E+04  d E =-.117622E+00
   1 F= -.14817086E+04 E0= -.14816499E+04  d E =-.117471E+00

       N       E                     dE             d eps       ncg     rms          rms(c)
...
DAV:   3    -0.148170860103E+04    0.28481E-01   -0.11461E-01  5016   0.528E+00    0.399E-01
DAV:   4    -0.148170761387E+04    0.98716E-03   -0.42751E-02  5784   0.172E+00    0.220E-01
DAV:   5    -0.148170868419E+04   -0.10703E-02   -0.18044E-02  5872   0.927E-01    0.129E-01
DAV:   6    -0.148170846694E+04    0.21725E-03   -0.90002E-03  5176   0.598E-01    0.888E-02
DAV:   7    -0.148170857373E+04   -0.10679E-03   -0.21594E-03  3712   0.433E-01    0.622E-02
DAV:   8    -0.148170861914E+04   -0.45410E-04   -0.98037E-04  3048   0.286E-01
   1 F= -.14817086E+04 E0= -.14816499E+04  d E =-.117471E+00

  free  energy   TOTEN  =     -1481.70861914 eV
  energy  without entropy=    -1481.59114783  energy(sigma->0) =    -1481.64988348
```

It started from PET-MAD's structure, slightly shaken. In 10 steps F fell by 0.18 eV, E0 ended at −1481.6499 eV, and the largest force ended at 0.028 eV/Å. The relaxation and the second sampling of k took 129 min of wall time on 16 CPU cores.

Its atoms are Si 1 to 20, Cu 21 to 60, Ga 61 to 64, Sb 65 to 87 and La 88 to 95. These are the relaxed atoms nearest to the defect, and any others that moved far.

| Atom | From the defect (Å) | Offset x, y, z (Å) | Moved (Å) |
|---|---|---|---|
| Ga63 | 2.10 | −1.24 1.07 −1.31 | 0.67 |
| Ga64 | 2.12 | −0.31 −1.62 −1.33 | 0.66 |
| Cu42 | 2.45 | 2.18 0.84 −0.76 | 0.16 |
| Cu51 | 2.73 | −0.65 −2.43 1.06 | 0.02 |
| Cu41 | 2.73 | −2.02 1.50 1.07 | 0.04 |
| Cu49 | 2.74 | −0.86 −0.30 2.59 | 0.02 |
| Sb74 | 3.21 | −2.88 −1.01 0.99 | 0.17 |
| Sb85 | 3.28 | 2.97 −1.04 0.94 | 0.15 |
| Sb80 | 3.34 | 1.61 2.77 0.95 | 0.12 |
| Cu54 | 3.47 | 1.20 −1.76 2.73 | 0.03 |
| Cu43 | 3.48 | −0.19 2.14 2.74 | 0.01 |
| Sb84 | 3.62 | 2.47 −1.29 −2.31 | 0.06 |
| Sb78 | 3.75 | 1.17 2.65 −2.39 | 0.06 |
| Si14 | 3.85 | 1.33 0.48 3.58 | 0.04 |

E_defect − E_perfect = −1481.6499 − (−1507.2358) = 25.586 eV.

With the second sampling of k the same atoms gave this.

```
   1 F= -.14817153E+04 E0= -.14816572E+04  d E =-.116296E+00
```

There the difference is −1481.6572 − (−1507.3486) = 25.691 eV, which is the one used, as that mesh is denser. The error bar is √(0.105² + 0.001²), which is rounded to 0.11 eV.

Against the pure elements, E_f = 25.691 + (−25.542) = 0.15 ± 0.11 eV. It becomes 0.15 + (0.15) = 0.30 eV when fixed by the rival phases.

#### The Sb-on-Si antisite, on site Si8

##### Charge 0

VASP printed this energy after each step of the relaxation, in eV, and then these last iterations.

```
   1 F= -.15241707E+04 E0= -.15240960E+04  d E =-.149346E+00
   1 F= -.15242247E+04 E0= -.15241500E+04  d E =-.152422E+04
   2 F= -.15242435E+04 E0= -.15241688E+04  d E =-.152424E+04
   3 F= -.15242416E+04 E0= -.15241675E+04  d E =-.152424E+04
   4 F= -.15242490E+04 E0= -.15241747E+04  d E =-.152425E+04
   5 F= -.15242431E+04 E0= -.15241687E+04  d E =-.152424E+04
   6 F= -.15242495E+04 E0= -.15241751E+04  d E =-.152425E+04
   7 F= -.15242519E+04 E0= -.15241780E+04  d E =-.152425E+04
   8 F= -.15242527E+04 E0= -.15241787E+04  d E =-.152425E+04
   9 F= -.15242524E+04 E0= -.15241784E+04  d E =-.152425E+04
  10 F= -.15242534E+04 E0= -.15241795E+04  d E =-.152425E+04
  11 F= -.15242535E+04 E0= -.15241797E+04  d E =-.152425E+04
  12 F= -.15242534E+04 E0= -.15241796E+04  d E =-.152425E+04
   1 F= -.15242489E+04 E0= -.15241752E+04  d E =-.147329E+00

       N       E                     dE             d eps       ncg     rms          rms(c)
...
DAV:   6    -0.152424651210E+04   -0.39150E-02   -0.59184E-02  4640   0.190E+00    0.296E-01
DAV:   7    -0.152424735549E+04   -0.84339E-03   -0.26942E-02  4344   0.136E+00    0.171E-01
DAV:   8    -0.152424803637E+04   -0.68088E-03   -0.12447E-02  4464   0.771E-01    0.118E-01
DAV:   9    -0.152424843166E+04   -0.39529E-03   -0.66327E-03  3576   0.513E-01    0.599E-02
DAV:  10    -0.152424889314E+04   -0.46148E-03   -0.53478E-03  4856   0.265E-01    0.590E-02
DAV:  11    -0.152424890053E+04   -0.73919E-05   -0.43635E-04  2200   0.126E-01
   1 F= -.15242489E+04 E0= -.15241752E+04  d E =-.147329E+00

  free  energy   TOTEN  =     -1524.24890053 eV
  energy  without entropy=    -1524.10157119  energy(sigma->0) =    -1524.17523586
```

It started from PET-MAD's structure, slightly shaken. In 14 steps F fell by 0.08 eV, E0 ended at −1524.1752 eV, and the largest force ended at 0.084 eV/Å. The relaxation and the second sampling of k took 154 min of wall time on 16 CPU cores.

Its atoms are Si 1 to 19, Cu 20 to 59, Ga 60 to 63, Sb 64 to 88 and La 89 to 96. These are the relaxed atoms nearest to the defect, and any others that moved far.

| Atom | From the defect (Å) | Offset x, y, z (Å) | Moved (Å) |
|---|---|---|---|
| Sb76 (the defect's) | 0.00 | 0.00 0.00 0.00 | 0.15 |
| Cu55 | 2.51 | −0.23 −0.10 2.50 | 0.19 |
| Cu34 | 2.59 | −1.73 1.80 0.67 | 0.30 |
| Cu44 | 2.60 | −0.16 −2.51 0.67 | 0.27 |
| Sb88 | 3.00 | 2.74 0.79 −0.91 | 0.15 |
| La93 | 3.21 | −0.17 2.16 −2.36 | 0.09 |
| La95 | 3.26 | 1.24 −1.80 −2.42 | 0.09 |
| La94 | 3.40 | 1.31 2.65 1.70 | 0.03 |
| La96 | 3.46 | 2.72 −1.23 1.75 | 0.01 |
| Sb82 | 3.76 | −2.25 −2.87 −0.89 | 0.05 |
| Sb75 | 3.77 | −3.58 0.80 −0.86 | 0.07 |
| La92 | 4.03 | −3.42 −1.22 1.75 | 0.01 |
| Sb74 | 4.04 | −1.76 −0.60 −3.58 | 0.02 |
| Sb72 | 4.16 | −2.12 1.46 3.27 | 0.03 |

E_defect − E_perfect = −1524.1752 − (−1507.2358) = −16.939 eV.

With the second sampling of k the same atoms gave this.

```
   1 F= -.15243478E+04 E0= -.15242751E+04  d E =-.145357E+00
```

There the difference is −1524.2751 − (−1507.3486) = −16.927 eV, which is the one used, as that mesh is denser. The error bar is √(0.013² + 0.006²), which is rounded to 0.02 eV.

Against the pure elements, E_f = −16.927 + (−8.702) − (−25.542) = −0.09 ± 0.02 eV. It becomes −0.09 + (0.15) − (0.15) = −0.09 eV when fixed by the rival phases.

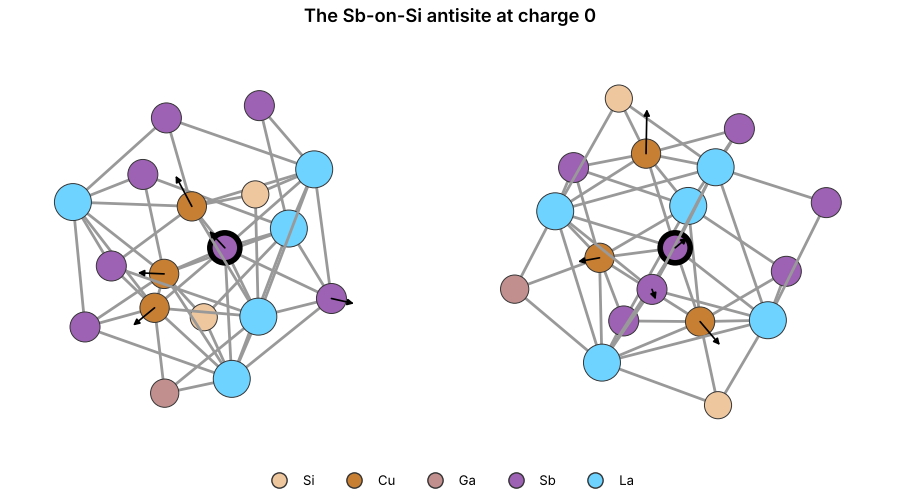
The relaxed atoms within 4.4 Å of the Sb-on-Si antisite at charge 0, in two views. The defect's own atom has a thick black ring. An arrow starts at an atom's new place and shows the move that brought it there, 4 times enlarged, where that is over 0.1 Å.

#### The Sb-on-Cu antisite, on site Cu10

##### Charge 0

VASP printed this energy after each step of the relaxation, in eV, and then these last iterations.

```
   1 F= -.15208743E+04 E0= -.15207955E+04  d E =-.157645E+00
   1 F= -.15210284E+04 E0= -.15209549E+04  d E =-.152103E+04
   2 F= -.15210590E+04 E0= -.15209877E+04  d E =-.152106E+04
   3 F= -.15210740E+04 E0= -.15210042E+04  d E =-.152107E+04
   4 F= -.15210790E+04 E0= -.15210086E+04  d E =-.152108E+04
   5 F= -.15210903E+04 E0= -.15210200E+04  d E =-.152109E+04
   6 F= -.15210908E+04 E0= -.15210216E+04  d E =-.152109E+04
   7 F= -.15210954E+04 E0= -.15210260E+04  d E =-.152110E+04
   8 F= -.15210966E+04 E0= -.15210273E+04  d E =-.152110E+04
   9 F= -.15210985E+04 E0= -.15210294E+04  d E =-.152110E+04
  10 F= -.15210991E+04 E0= -.15210300E+04  d E =-.152110E+04
  11 F= -.15210976E+04 E0= -.15210284E+04  d E =-.152110E+04
  12 F= -.15210991E+04 E0= -.15210300E+04  d E =-.152110E+04
  13 F= -.15210983E+04 E0= -.15210294E+04  d E =-.152110E+04
  14 F= -.15210997E+04 E0= -.15210307E+04  d E =-.152110E+04
   1 F= -.15210992E+04 E0= -.15210303E+04  d E =-.137909E+00

       N       E                     dE             d eps       ncg     rms          rms(c)
...
DAV:   9    -0.152109911873E+04    0.64350E-03   -0.10780E-02  6112   0.252E-01    0.722E-02
DAV:  10    -0.152109979038E+04   -0.67165E-03   -0.95271E-03  5784   0.196E-01    0.759E-02
DAV:  11    -0.152109916149E+04    0.62889E-03   -0.87449E-03  5192   0.193E-01    0.302E-02
DAV:  12    -0.152110009445E+04   -0.93296E-03   -0.93772E-03  5408   0.173E-01    0.832E-02
DAV:  13    -0.152109913190E+04    0.96255E-03   -0.78419E-03  4976   0.166E-01    0.377E-02
DAV:  14    -0.152109921036E+04   -0.78462E-04   -0.90001E-04  2656   0.508E-02
   1 F= -.15210992E+04 E0= -.15210303E+04  d E =-.137909E+00

  free  energy   TOTEN  =     -1521.09921036 eV
  energy  without entropy=    -1520.96130136  energy(sigma->0) =    -1521.03025586
```

It started from PET-MAD's structure, slightly shaken. In 16 steps F fell by 0.22 eV, E0 ended at −1521.0303 eV, and the largest force ended at 0.062 eV/Å. The relaxation and the second sampling of k took 132 min of wall time on 16 CPU cores.

Its atoms are Si 1 to 20, Cu 21 to 59, Ga 60 to 63, Sb 64 to 88 and La 89 to 96. These are the relaxed atoms nearest to the defect, and any others that moved far.

| Atom | From the defect (Å) | Offset x, y, z (Å) | Moved (Å) |
|---|---|---|---|
| Sb76 (the defect's) | 0.00 | 0.00 0.00 0.00 | 0.48 |
| Cu47 | 2.61 | −1.66 −0.60 −1.91 | 0.12 |
| Cu48 | 2.73 | 0.55 −2.02 −1.75 | 0.08 |
| Cu38 | 2.76 | −0.75 1.94 −1.81 | 0.14 |
| Si12 | 2.86 | 0.74 0.24 −2.75 | 0.12 |
| Sb80 | 2.97 | −0.03 −2.69 1.27 | 0.62 |
| Cu32 | 2.98 | −2.68 1.23 −0.40 | 0.20 |
| Sb74 | 3.12 | −1.52 2.07 1.77 | 0.56 |
| La95 | 3.20 | 1.70 0.66 2.62 | 0.05 |
| Sb83 | 3.24 | 1.41 2.92 0.06 | 0.14 |
| Sb64 | 3.34 | 3.06 −1.35 0.13 | 0.16 |
| Cu51 | 3.59 | 3.35 1.20 −0.45 | 0.10 |
| Sb77 | 3.64 | −3.41 −1.30 −0.01 | 0.19 |
| Cu40 | 4.09 | −1.16 3.92 −0.22 | 0.10 |

E_defect − E_perfect = −1521.0303 − (−1507.2358) = −13.794 eV.

With the second sampling of k the same atoms gave this.

```
   1 F= -.15211553E+04 E0= -.15210829E+04  d E =-.144800E+00
```

There the difference is −1521.0829 − (−1507.3486) = −13.734 eV, which is the one used, as that mesh is denser. The error bar is √(0.060² + 0.002²), which is rounded to 0.06 eV.

Against the pure elements, E_f = −13.734 + (−10.538) − (−25.542) = 1.27 ± 0.06 eV. It becomes 1.27 + (0.02) − (0.15) = 1.14 eV when fixed by the rival phases.

#### The Sb-on-Ga antisite, on site Ga2

##### Charge 0

VASP printed this energy after each step of the relaxation, in eV, and then these last iterations.

```
   1 F= -.15205782E+04 E0= -.15204902E+04  d E =-.175857E+00
   1 F= -.15206523E+04 E0= -.15205657E+04  d E =-.152065E+04
   2 F= -.15206716E+04 E0= -.15205852E+04  d E =-.152067E+04
   3 F= -.15206765E+04 E0= -.15205903E+04  d E =-.152068E+04
   4 F= -.15206791E+04 E0= -.15205933E+04  d E =-.152068E+04
   5 F= -.15206802E+04 E0= -.15205946E+04  d E =-.152068E+04
   6 F= -.15206805E+04 E0= -.15205947E+04  d E =-.152068E+04
   7 F= -.15206805E+04 E0= -.15205945E+04  d E =-.152068E+04
   8 F= -.15206763E+04 E0= -.15205900E+04  d E =-.152068E+04
   9 F= -.15206810E+04 E0= -.15205950E+04  d E =-.152068E+04
  10 F= -.15206788E+04 E0= -.15205932E+04  d E =-.152068E+04
  11 F= -.15206815E+04 E0= -.15205956E+04  d E =-.152068E+04
  12 F= -.15206806E+04 E0= -.15205946E+04  d E =-.152068E+04
   1 F= -.15206816E+04 E0= -.15205957E+04  d E =-.171801E+00

       N       E                     dE             d eps       ncg     rms          rms(c)
...
DAV:   4    -0.152067825163E+04    0.71528E-02   -0.91858E-02  5232   0.325E+00    0.348E-01
DAV:   5    -0.152068033247E+04   -0.20808E-02   -0.35426E-02  5152   0.176E+00    0.246E-01
DAV:   6    -0.152068080750E+04   -0.47503E-03   -0.18410E-02  4872   0.141E+00    0.157E-01
DAV:   7    -0.152068118519E+04   -0.37769E-03   -0.94294E-03  4664   0.741E-01    0.975E-02
DAV:   8    -0.152068149222E+04   -0.30703E-03   -0.67133E-03  4800   0.376E-01    0.732E-02
DAV:   9    -0.152068163094E+04   -0.13872E-03   -0.18177E-03  3088   0.209E-01
   1 F= -.15206816E+04 E0= -.15205957E+04  d E =-.171801E+00

  free  energy   TOTEN  =     -1520.68163094 eV
  energy  without entropy=    -1520.50983012  energy(sigma->0) =    -1520.59573053
```

It started from PET-MAD's structure, slightly shaken. In 14 steps F fell by 0.10 eV, E0 ended at −1520.5957 eV, and the largest force ended at 0.028 eV/Å. The relaxation and the second sampling of k took 143 min of wall time on 16 CPU cores.

Its atoms are Si 1 to 20, Cu 21 to 60, Ga 61 to 63, Sb 64 to 88 and La 89 to 96. These are the relaxed atoms nearest to the defect, and any others that moved far.

| Atom | From the defect (Å) | Offset x, y, z (Å) | Moved (Å) |
|---|---|---|---|
| Sb76 (the defect's) | 0.00 | 0.00 0.00 0.00 | 0.04 |
| Cu56 | 2.54 | −1.63 −0.64 −1.84 | 0.17 |
| Cu33 | 2.57 | −2.26 −0.85 0.89 | 0.08 |
| Cu51 | 2.72 | −0.49 −0.21 2.67 | 0.10 |
| Sb78 | 2.91 | 0.29 2.34 1.70 | 0.23 |
| Sb84 | 2.92 | 1.71 −1.73 1.61 | 0.17 |
| Sb85 | 3.17 | 2.89 0.98 −0.88 | 0.16 |
| La94 | 3.28 | 0.09 2.18 −2.44 | 0.08 |
| La96 | 3.28 | 1.50 −1.72 −2.35 | 0.09 |
| Sb72 | 3.63 | −3.41 0.93 −0.81 | 0.03 |
| Sb79 | 3.69 | −1.99 −2.99 −0.83 | 0.02 |
| Sb73 | 4.02 | −2.86 1.16 2.58 | 0.05 |
| Ga63 | 4.02 | −1.31 3.80 0.04 | 0.05 |
| Sb81 | 4.04 | −1.42 −2.78 2.57 | 0.04 |

E_defect − E_perfect = −1520.5957 − (−1507.2358) = −13.360 eV.

With the second sampling of k the same atoms gave this.

```
   1 F= -.15208502E+04 E0= -.15207706E+04  d E =-.159133E+00
```

There the difference is −1520.7706 − (−1507.3486) = −13.422 eV, which is the one used, as that mesh is denser. The error bar is √(0.062² + 0.000²), which is rounded to 0.06 eV.

Against the pure elements, E_f = −13.422 + (−11.032) − (−25.542) = 1.09 ± 0.06 eV. It becomes 1.09 + (−0.25) − (0.15) = 0.69 eV when fixed by the rival phases.

#### The Sb-on-La antisite, on site La2

##### Charge 0

VASP printed this energy after each step of the relaxation, in eV, and then these last iterations.

```
   1 F= -.14994121E+04 E0= -.14993386E+04  d E =-.147058E+00
   1 F= -.14994938E+04 E0= -.14994222E+04  d E =-.149949E+04
   2 F= -.14995108E+04 E0= -.14994388E+04  d E =-.149951E+04
   3 F= -.14995153E+04 E0= -.14994436E+04  d E =-.149952E+04
   4 F= -.14995184E+04 E0= -.14994465E+04  d E =-.149952E+04
   5 F= -.14995182E+04 E0= -.14994467E+04  d E =-.149952E+04
   6 F= -.14995195E+04 E0= -.14994480E+04  d E =-.149952E+04
   7 F= -.14995201E+04 E0= -.14994483E+04  d E =-.149952E+04
   8 F= -.14995209E+04 E0= -.14994491E+04  d E =-.149952E+04
   9 F= -.14995214E+04 E0= -.14994496E+04  d E =-.149952E+04
  10 F= -.14995214E+04 E0= -.14994496E+04  d E =-.149952E+04
  11 F= -.14995179E+04 E0= -.14994459E+04  d E =-.149952E+04
  12 F= -.14995214E+04 E0= -.14994495E+04  d E =-.149952E+04
   1 F= -.14995180E+04 E0= -.14994461E+04  d E =-.143797E+00

       N       E                     dE             d eps       ncg     rms          rms(c)
...
DAV:   6    -0.149951194632E+04   -0.26729E-02   -0.11040E-01  4328   0.399E+00    0.468E-01
DAV:   7    -0.149951397836E+04   -0.20320E-02   -0.59895E-02  4432   0.264E+00    0.292E-01
DAV:   8    -0.149951602093E+04   -0.20426E-02   -0.39329E-02  4520   0.132E+00    0.153E-01
DAV:   9    -0.149951792729E+04   -0.19064E-02   -0.20222E-02  5576   0.544E-01    0.131E-01
DAV:  10    -0.149951799158E+04   -0.64291E-04   -0.37998E-03  4256   0.315E-01    0.808E-02
DAV:  11    -0.149951804102E+04   -0.49444E-04   -0.14913E-03  3176   0.317E-01
   1 F= -.14995180E+04 E0= -.14994461E+04  d E =-.143797E+00

  free  energy   TOTEN  =     -1499.51804102 eV
  energy  without entropy=    -1499.37424382  energy(sigma->0) =    -1499.44614242
```

It started from PET-MAD's structure, slightly shaken. In 14 steps F fell by 0.11 eV, E0 ended at −1499.4461 eV, and the largest force ended at 0.104 eV/Å. The relaxation and the second sampling of k took 132 min of wall time on 16 CPU cores.

Its atoms are Si 1 to 20, Cu 21 to 60, Ga 61 to 64, Sb 65 to 89 and La 90 to 96. These are the relaxed atoms nearest to the defect, and any others that moved far.

| Atom | From the defect (Å) | Offset x, y, z (Å) | Moved (Å) |
|---|---|---|---|
| Sb89 (the defect's) | 0.00 | 0.00 0.00 0.00 | 0.76 |
| Cu35 | 2.67 | −2.54 −0.64 −0.52 | 0.15 |
| Si18 | 2.82 | −0.95 −2.35 −1.24 | 0.23 |
| Cu56 | 2.86 | −1.16 −2.37 1.11 | 0.05 |
| Si13 | 2.98 | −2.17 1.73 −1.09 | 0.09 |
| Sb88 | 3.12 | 1.78 −1.53 −2.06 | 0.09 |
| Cu46 | 3.18 | −2.55 1.50 1.17 | 0.04 |
| Ga64 | 3.29 | 0.40 −1.66 2.81 | 0.16 |
| Sb82 | 3.42 | 0.23 2.70 −2.08 | 0.09 |
| Cu44 | 3.46 | 2.22 1.04 −2.43 | 0.05 |
| Ga63 | 3.52 | −0.86 1.95 2.80 | 0.17 |
| La94 | 3.61 | −1.05 −0.17 −3.45 | 0.04 |
| Sb85 | 3.78 | 3.06 −0.82 2.08 | 0.09 |
| Sb73 | 3.83 | −3.09 −0.87 2.09 | 0.09 |

E_defect − E_perfect = −1499.4461 − (−1507.2358) = 7.790 eV.

With the second sampling of k the same atoms gave this.

```
   1 F= -.14995913E+04 E0= -.14995239E+04  d E =-.134708E+00
```

There the difference is −1499.5239 − (−1507.3486) = 7.825 eV, which is the one used, as that mesh is denser. The error bar is √(0.035² + 0.007²), which is rounded to 0.04 eV.

Against the pure elements, E_f = 7.825 − (−25.542) + (−29.542) = 3.82 ± 0.04 eV. It becomes 3.82 − (0.15) + (−3.10) = 0.57 eV when fixed by the rival phases.

#### The La vacancy, on site La4

##### Charge 0

VASP printed this energy after each step of the relaxation, in eV, and then these last iterations.

```
   1 F= -.14740606E+04 E0= -.14740001E+04  d E =-.121008E+00
   1 F= -.14741266E+04 E0= -.14740685E+04  d E =-.147413E+04
   2 F= -.14741424E+04 E0= -.14740850E+04  d E =-.147414E+04
   3 F= -.14741481E+04 E0= -.14740910E+04  d E =-.147415E+04
   4 F= -.14741498E+04 E0= -.14740929E+04  d E =-.147415E+04
   5 F= -.14741516E+04 E0= -.14740947E+04  d E =-.147415E+04
   1 F= -.14741517E+04 E0= -.14740950E+04  d E =-.113293E+00
   1 F= -.14741525E+04 E0= -.14740959E+04  d E =-.113192E+00

       N       E                     dE             d eps       ncg     rms          rms(c)
...
DAV:   6    -0.147415224920E+04   -0.34464E-03   -0.91061E-03  4448   0.671E-01    0.109E-01
DAV:   7    -0.147415276354E+04   -0.51434E-03   -0.69085E-03  4984   0.441E-01    0.901E-02
DAV:   8    -0.147415243129E+04    0.33225E-03   -0.47475E-03  4904   0.278E-01    0.473E-02
DAV:   9    -0.147415312386E+04   -0.69256E-03   -0.78685E-03  5664   0.233E-01    0.650E-02
DAV:  10    -0.147415248210E+04    0.64176E-03   -0.69833E-03  4840   0.168E-01    0.299E-02
DAV:  11    -0.147415251967E+04   -0.37572E-04   -0.56284E-04  2528   0.118E-01
   1 F= -.14741525E+04 E0= -.14740959E+04  d E =-.113192E+00

  free  energy   TOTEN  =     -1474.15251967 eV
  energy  without entropy=    -1474.03932757  energy(sigma->0) =    -1474.09592362
```

It started from PET-MAD's structure, slightly shaken. In 8 steps F fell by 0.09 eV, E0 ended at −1474.0959 eV, and the largest force ended at 0.024 eV/Å. The relaxation and the second sampling of k took 113 min of wall time on 16 CPU cores.

Its atoms are Si 1 to 20, Cu 21 to 60, Ga 61 to 64, Sb 65 to 88 and La 89 to 95. These are the relaxed atoms nearest to the defect, and any others that moved far.

| Atom | From the defect (Å) | Offset x, y, z (Å) | Moved (Å) |
|---|---|---|---|
| Ga64 | 2.89 | −1.27 1.49 2.13 | 0.32 |
| Ga61 | 3.00 | −0.02 −2.05 2.18 | 0.22 |
| Sb88 | 3.16 | −0.10 1.96 −2.48 | 0.12 |
| Sb70 | 3.17 | 1.16 −1.55 −2.51 | 0.13 |
| Cu45 | 3.19 | −2.82 −1.02 −1.09 | 0.03 |
| Sb85 | 3.20 | 1.25 2.56 1.45 | 0.13 |
| Sb67 | 3.22 | 2.61 −1.19 1.45 | 0.12 |
| Cu56 | 3.25 | −3.01 1.10 0.54 | 0.10 |
| Si3 | 3.25 | −1.12 −2.58 −1.63 | 0.06 |
| Cu26 | 3.29 | −1.61 −2.81 0.59 | 0.09 |
| Si18 | 3.35 | −2.59 1.25 −1.73 | 0.03 |
| Cu36 | 3.47 | 3.23 1.15 0.58 | 0.03 |
| Cu55 | 3.65 | 1.92 2.91 −1.09 | 0.04 |
| Cu25 | 3.66 | 3.34 −1.02 −1.10 | 0.01 |

E_defect − E_perfect = −1474.0959 − (−1507.2358) = 33.140 eV.

With the second sampling of k the same atoms gave this.

```
   1 F= -.14741192E+04 E0= -.14740655E+04  d E =-.107494E+00
```

There the difference is −1474.0655 − (−1507.3486) = 33.283 eV, which is the one used, as that mesh is denser. The error bar is √(0.143² + 0.000²), which is rounded to 0.15 eV.

Against the pure elements, E_f = 33.283 + (−29.542) = 3.74 ± 0.15 eV. It becomes 3.74 + (−3.10) = 0.64 eV when fixed by the rival phases.

#### The La-on-Si antisite, on site Si1

##### Charge 0

VASP printed this energy after each step of the relaxation, in eV, and then these last iterations.

```
   1 F= -.15286672E+04 E0= -.15285949E+04  d E =-.144647E+00
   1 F= -.15288779E+04 E0= -.15288082E+04  d E =-.152888E+04
   2 F= -.15289911E+04 E0= -.15289224E+04  d E =-.152899E+04
   3 F= -.15290225E+04 E0= -.15289532E+04  d E =-.152902E+04
   4 F= -.15290419E+04 E0= -.15289732E+04  d E =-.152904E+04
   5 F= -.15290472E+04 E0= -.15289787E+04  d E =-.152905E+04
   6 F= -.15290503E+04 E0= -.15289819E+04  d E =-.152905E+04
   7 F= -.15290504E+04 E0= -.15289820E+04  d E =-.152905E+04
   8 F= -.15290523E+04 E0= -.15289840E+04  d E =-.152905E+04
   9 F= -.15290522E+04 E0= -.15289839E+04  d E =-.152905E+04
  10 F= -.15290530E+04 E0= -.15289846E+04  d E =-.152905E+04
  11 F= -.15290530E+04 E0= -.15289845E+04  d E =-.152905E+04
  12 F= -.15290533E+04 E0= -.15289848E+04  d E =-.152905E+04
  13 F= -.15290530E+04 E0= -.15289848E+04  d E =-.152905E+04
   1 F= -.15290536E+04 E0= -.15289854E+04  d E =-.136494E+00

       N       E                     dE             d eps       ncg     rms          rms(c)
...
DAV:   6    -0.152905328193E+04   -0.45408E-03   -0.68124E-03  4304   0.615E-01    0.101E-01
DAV:   7    -0.152905352328E+04   -0.24136E-03   -0.50782E-03  4728   0.419E-01    0.606E-02
DAV:   8    -0.152905397912E+04   -0.45584E-03   -0.91706E-03  6280   0.240E-01    0.714E-02
DAV:   9    -0.152905379113E+04    0.18798E-03   -0.90428E-03  5336   0.192E-01    0.565E-02
DAV:  10    -0.152905358935E+04    0.20178E-03   -0.51526E-03  4488   0.136E-01    0.387E-02
DAV:  11    -0.152905362492E+04   -0.35568E-04   -0.46513E-04  2400   0.685E-02
   1 F= -.15290536E+04 E0= -.15289854E+04  d E =-.136494E+00

  free  energy   TOTEN  =     -1529.05362492 eV
  energy  without entropy=    -1528.91713055  energy(sigma->0) =    -1528.98537774
```

It started from PET-MAD's structure, slightly shaken. In 15 steps F fell by 0.39 eV, E0 ended at −1528.9854 eV, and the largest force ended at 0.033 eV/Å. The relaxation and the second sampling of k took 149 min of wall time on 16 CPU cores.

Its atoms are Si 1 to 19, Cu 20 to 59, Ga 60 to 63, Sb 64 to 87 and La 88 to 96. These are the relaxed atoms nearest to the defect, and any others that moved far.

| Atom | From the defect (Å) | Offset x, y, z (Å) | Moved (Å) |
|---|---|---|---|
| La92 (the defect's) | 0.00 | 0.00 0.00 0.00 | 0.81 |
| Cu56 | 2.92 | 1.90 −2.21 0.08 | 0.29 |
| Si7 | 2.98 | −2.59 −1.29 −0.71 | 0.45 |
| Si14 | 2.98 | −0.65 1.54 −2.47 | 0.28 |
| Cu47 | 2.99 | 2.92 0.41 0.46 | 0.55 |
| Cu46 | 3.06 | 0.48 2.91 −0.85 | 1.43 |
| Sb76 | 3.08 | −1.62 1.28 2.29 | 0.39 |
| Si19 | 3.25 | 0.80 −2.33 −2.12 | 0.10 |
| Sb82 | 3.28 | 0.11 −2.50 2.12 | 0.32 |
| Cu48 | 3.31 | 1.02 −0.09 −3.15 | 0.07 |
| Cu49 | 3.39 | 1.75 2.42 1.60 | 0.51 |
| Cu39 | 3.46 | −2.65 −1.27 1.82 | 0.12 |
| Sb79 | 3.57 | 1.90 0.24 3.01 | 0.11 |
| Si4 | 3.63 | −2.90 0.71 −2.07 | 0.04 |
| Cu37 | 3.68 | −1.83 −3.16 0.47 | 0.56 |
| Cu31 | 3.82 | −0.72 3.53 1.29 | 0.40 |
| Si6 | 4.07 | −1.64 3.62 −0.87 | 0.35 |

E_defect − E_perfect = −1528.9854 − (−1507.2358) = −21.750 eV.

With the second sampling of k the same atoms gave this.

```
   1 F= -.15291041E+04 E0= -.15290394E+04  d E =-.129387E+00
```

There the difference is −1529.0394 − (−1507.3486) = −21.691 eV, which is the one used, as that mesh is denser. The error bar is √(0.059² + 0.001²), which is rounded to 0.06 eV.

Against the pure elements, E_f = −21.691 + (−8.702) − (−29.542) = −0.85 ± 0.06 eV. It becomes −0.85 + (0.15) − (−3.10) = 2.40 eV when fixed by the rival phases.

#### The La-on-Cu antisite, on site Cu20

##### Charge 0

VASP printed this energy after each step of the relaxation, in eV, and then these last iterations.

```
   1 F= -.15264662E+04 E0= -.15263916E+04  d E =-.149101E+00
   1 F= -.15268022E+04 E0= -.15267336E+04  d E =-.152680E+04
   2 F= -.15269006E+04 E0= -.15268334E+04  d E =-.152690E+04
   3 F= -.15269540E+04 E0= -.15268861E+04  d E =-.152695E+04
   4 F= -.15269767E+04 E0= -.15269085E+04  d E =-.152698E+04
   5 F= -.15269907E+04 E0= -.15269215E+04  d E =-.152699E+04
   6 F= -.15269976E+04 E0= -.15269279E+04  d E =-.152700E+04
   7 F= -.15270029E+04 E0= -.15269333E+04  d E =-.152700E+04
   8 F= -.15270067E+04 E0= -.15269377E+04  d E =-.152701E+04
   9 F= -.15270101E+04 E0= -.15269417E+04  d E =-.152701E+04
  10 F= -.15270122E+04 E0= -.15269442E+04  d E =-.152701E+04
  11 F= -.15270136E+04 E0= -.15269455E+04  d E =-.152701E+04
  12 F= -.15270145E+04 E0= -.15269464E+04  d E =-.152701E+04
  13 F= -.15270150E+04 E0= -.15269471E+04  d E =-.152702E+04
  14 F= -.15270152E+04 E0= -.15269475E+04  d E =-.152702E+04
  15 F= -.15270139E+04 E0= -.15269462E+04  d E =-.152701E+04
  16 F= -.15270155E+04 E0= -.15269477E+04  d E =-.152702E+04
   1 F= -.15270150E+04 E0= -.15269469E+04  d E =-.136116E+00

       N       E                     dE             d eps       ncg     rms          rms(c)
...
DAV:   4    -0.152701103495E+04   -0.14661E-01   -0.13297E-01  5368   0.236E+00    0.389E-01
DAV:   5    -0.152701306656E+04   -0.20316E-02   -0.39227E-02  4600   0.152E+00    0.256E-01
DAV:   6    -0.152701409812E+04   -0.10316E-02   -0.18250E-02  4464   0.111E+00    0.152E-01
DAV:   7    -0.152701454023E+04   -0.44211E-03   -0.93912E-03  4776   0.655E-01    0.825E-02
DAV:   8    -0.152701482903E+04   -0.28880E-03   -0.43705E-03  3848   0.414E-01    0.756E-02
DAV:   9    -0.152701496847E+04   -0.13944E-03   -0.18711E-03  3280   0.258E-01
   1 F= -.15270150E+04 E0= -.15269469E+04  d E =-.136116E+00

  free  energy   TOTEN  =     -1527.01496847 eV
  energy  without entropy=    -1526.87885267  energy(sigma->0) =    -1526.94691057
```

It started from PET-MAD's structure, slightly shaken. In 18 steps F fell by 0.55 eV, E0 ended at −1526.9469 eV, and the largest force ended at 0.044 eV/Å. The relaxation and the second sampling of k took 167 min of wall time on 16 CPU cores.

Its atoms are Si 1 to 20, Cu 21 to 59, Ga 60 to 63, Sb 64 to 87 and La 88 to 96. These are the relaxed atoms nearest to the defect, and any others that moved far.

| Atom | From the defect (Å) | Offset x, y, z (Å) | Moved (Å) |
|---|---|---|---|
| La92 (the defect's) | 0.00 | 0.00 0.00 0.00 | 1.33 |
| Cu57 | 2.91 | −0.89 −0.76 −2.67 | 0.10 |
| Cu48 | 3.07 | −0.10 1.76 −2.51 | 0.15 |
| Sb86 | 3.10 | 1.04 −2.78 0.90 | 0.56 |
| Sb79 | 3.15 | −1.38 2.71 0.81 | 1.35 |
| Sb82 | 3.17 | −2.78 −1.33 −0.74 | 0.16 |
| Sb64 | 3.20 | 2.06 2.32 −0.77 | 0.23 |
| Cu52 | 3.22 | −0.70 −2.94 −1.11 | 0.08 |
| Cu44 | 3.42 | −0.26 1.68 2.97 | 0.14 |
| Cu58 | 3.46 | 1.32 −2.14 −2.39 | 0.06 |
| La88 | 3.48 | 2.76 0.44 2.07 | 0.29 |
| Si17 | 3.57 | 1.42 0.10 −3.28 | 0.08 |
| Sb87 | 3.57 | −0.76 −0.81 3.39 | 0.12 |
| Sb70 | 3.58 | 3.27 −1.28 −0.74 | 0.21 |
| Sb74 | 5.89 | −5.49 −1.91 0.95 | 0.50 |

E_defect − E_perfect = −1526.9469 − (−1507.2358) = −19.711 eV.

With the second sampling of k the same atoms gave this.

```
   1 F= -.15270401E+04 E0= -.15269665E+04  d E =-.147206E+00
```

There the difference is −1526.9664 − (−1507.3486) = −19.618 eV, which is the one used, as that mesh is denser. The error bar is √(0.093² + 0.001²), which is rounded to 0.10 eV.

Against the pure elements, E_f = −19.618 + (−10.538) − (−29.542) = −0.61 ± 0.10 eV. It becomes −0.61 + (0.02) − (−3.10) = 2.51 eV when fixed by the rival phases.

#### The La-on-Ga antisite, on site Ga2

##### Charge 0

VASP printed this energy after each step of the relaxation, in eV, and then these last iterations.

```
   1 F= -.15251842E+04 E0= -.15250996E+04  d E =-.169284E+00
   1 F= -.15256789E+04 E0= -.15255937E+04  d E =-.152568E+04
   2 F= -.15258823E+04 E0= -.15257981E+04  d E =-.152588E+04
   3 F= -.15259489E+04 E0= -.15258642E+04  d E =-.152595E+04
   4 F= -.15259872E+04 E0= -.15259018E+04  d E =-.152599E+04
   5 F= -.15260094E+04 E0= -.15259226E+04  d E =-.152601E+04
   6 F= -.15260204E+04 E0= -.15259340E+04  d E =-.152602E+04
   7 F= -.15260281E+04 E0= -.15259415E+04  d E =-.152603E+04
   8 F= -.15260356E+04 E0= -.15259488E+04  d E =-.152604E+04
   9 F= -.15260089E+04 E0= -.15259220E+04  d E =-.152601E+04
  10 F= -.15260441E+04 E0= -.15259575E+04  d E =-.152604E+04
  11 F= -.15260475E+04 E0= -.15259605E+04  d E =-.152605E+04
  12 F= -.15260520E+04 E0= -.15259655E+04  d E =-.152605E+04
  13 F= -.15260547E+04 E0= -.15259694E+04  d E =-.152605E+04
  14 F= -.15260589E+04 E0= -.15259735E+04  d E =-.152606E+04
  15 F= -.15260563E+04 E0= -.15259705E+04  d E =-.152606E+04
  16 F= -.15260619E+04 E0= -.15259760E+04  d E =-.152606E+04
  17 F= -.15260508E+04 E0= -.15259653E+04  d E =-.152605E+04
  18 F= -.15260654E+04 E0= -.15259803E+04  d E =-.152607E+04
  19 F= -.15260435E+04 E0= -.15259592E+04  d E =-.152604E+04
  20 F= -.15260645E+04 E0= -.15259796E+04  d E =-.152606E+04
  21 F= -.15260585E+04 E0= -.15259745E+04  d E =-.152606E+04
  22 F= -.15260631E+04 E0= -.15259791E+04  d E =-.152606E+04
  23 F= -.15260650E+04 E0= -.15259804E+04  d E =-.152607E+04
   1 F= -.15260646E+04 E0= -.15259801E+04  d E =-.169025E+00

       N       E                     dE             d eps       ncg     rms          rms(c)
DAV:   1    -0.152606634348E+04   -0.15261E+04   -0.30868E-02  6360   0.733E-01    0.182E-01
DAV:   2    -0.152606663212E+04   -0.28865E-03   -0.16538E-02  5296   0.152E+00    0.194E-01
DAV:   3    -0.152606452588E+04    0.21062E-02   -0.78010E-03  4368   0.122E+00    0.678E-02
DAV:   4    -0.152606457023E+04   -0.44353E-04   -0.12502E-03  3272   0.329E-01
   1 F= -.15260646E+04 E0= -.15259801E+04  d E =-.169025E+00

  free  energy   TOTEN  =     -1526.06457023 eV
  energy  without entropy=    -1525.89554539  energy(sigma->0) =    -1525.98005781
```

It started from PET-MAD's structure, slightly shaken. In 25 steps F fell by 0.88 eV, E0 ended at −1525.9801 eV, and the largest force ended at 0.115 eV/Å. The relaxation and the second sampling of k took 324 min of wall time on 16 CPU cores.

Its atoms are Si 1 to 20, Cu 21 to 60, Ga 61 to 63, Sb 64 to 87 and La 88 to 96. These are the relaxed atoms nearest to the defect, and any others that moved far.

| Atom | From the defect (Å) | Offset x, y, z (Å) | Moved (Å) |
|---|---|---|---|
| La92 (the defect's) | 0.00 | 0.00 0.00 0.00 | 1.51 |
| Cu56 | 2.82 | −0.56 −0.29 −2.75 | 0.75 |
| Cu51 | 2.82 | 1.20 0.28 2.54 | 0.45 |
| Sb72 | 3.08 | −2.23 1.38 −1.62 | 0.46 |
| Sb78 | 3.15 | −0.68 −2.62 −1.60 | 0.37 |
| Sb73 | 3.16 | −1.31 1.65 2.36 | 0.28 |
| Sb83 | 3.24 | 2.81 −1.24 1.05 | 0.19 |
| Sb80 | 3.29 | 0.08 −2.60 2.01 | 0.30 |
| Sb77 | 3.30 | 1.62 2.63 1.17 | 0.06 |
| Cu33 | 3.33 | −1.84 −0.89 2.62 | 2.46 |
| Sb71 | 3.36 | −3.13 −1.12 0.53 | 0.58 |
| Cu22 | 3.86 | −2.04 3.25 0.42 | 0.28 |
| La96 | 4.05 | 2.58 −1.40 −2.79 | 0.25 |
| Sb84 | 4.13 | 3.75 1.18 −1.26 | 0.41 |
| Cu35 | 4.72 | −1.50 1.57 −4.19 | 0.40 |
| Cu42 | 4.77 | 0.73 −4.69 0.49 | 0.40 |
| Si18 | 4.78 | 0.25 −0.03 −4.78 | 0.32 |
| Cu45 | 4.81 | −0.17 −2.35 −4.20 | 0.42 |
| Ga62 | 5.05 | −5.01 0.51 −0.46 | 0.31 |

E_defect − E_perfect = −1525.9801 − (−1507.2358) = −18.744 eV.

With the second sampling of k the same atoms gave this.

```
   1 F= -.15262217E+04 E0= -.15261500E+04  d E =-.143448E+00
```

There the difference is −1526.1500 − (−1507.3486) = −18.801 eV, which is the one used, as that mesh is denser. The error bar is √(0.057² + 0.007²), which is rounded to 0.06 eV.

Against the pure elements, E_f = −18.801 + (−11.032) − (−29.542) = −0.29 ± 0.06 eV. It becomes −0.29 + (−0.25) − (−3.10) = 2.56 eV when fixed by the rival phases.

#### The La-on-Sb antisite, on site Sb10

##### Charge 0

VASP printed this energy after each step of the relaxation, in eV, and then these last iterations.

```
   1 F= -.15135443E+04 E0= -.15134742E+04  d E =-.140028E+00
   1 F= -.15137110E+04 E0= -.15136429E+04  d E =-.151371E+04
   2 F= -.15137396E+04 E0= -.15136714E+04  d E =-.151374E+04
   3 F= -.15137538E+04 E0= -.15136865E+04  d E =-.151375E+04
   4 F= -.15137584E+04 E0= -.15136910E+04  d E =-.151376E+04
   5 F= -.15137610E+04 E0= -.15136937E+04  d E =-.151376E+04
   6 F= -.15137626E+04 E0= -.15136953E+04  d E =-.151376E+04
   7 F= -.15137630E+04 E0= -.15136958E+04  d E =-.151376E+04
   8 F= -.15137647E+04 E0= -.15136977E+04  d E =-.151376E+04
   9 F= -.15137646E+04 E0= -.15136975E+04  d E =-.151376E+04
  10 F= -.15137585E+04 E0= -.15136914E+04  d E =-.151376E+04
  11 F= -.15137631E+04 E0= -.15136961E+04  d E =-.151376E+04
  12 F= -.15137363E+04 E0= -.15136692E+04  d E =-.151374E+04
   1 F= -.15137632E+04 E0= -.15136962E+04  d E =-.134027E+00

       N       E                     dE             d eps       ncg     rms          rms(c)
...
DAV:  15    -0.151376345577E+04   -0.27035E-03   -0.54887E-03  5536   0.206E-01    0.888E-02
DAV:  16    -0.151376575906E+04   -0.23033E-02   -0.31931E-02  6152   0.322E-01    0.150E-01
DAV:  17    -0.151376287825E+04    0.28808E-02   -0.27992E-02  5488   0.307E-01    0.672E-02
DAV:  18    -0.151376468832E+04   -0.18101E-02   -0.18972E-02  6232   0.241E-01    0.114E-01
DAV:  19    -0.151376301717E+04    0.16711E-02   -0.16120E-02  5448   0.246E-01    0.503E-02
DAV:  20    -0.151376316969E+04   -0.15252E-03   -0.15079E-03  3376   0.845E-02
   1 F= -.15137632E+04 E0= -.15136962E+04  d E =-.134027E+00

  free  energy   TOTEN  =     -1513.76316969 eV
  energy  without entropy=    -1513.62914247  energy(sigma->0) =    -1513.69615608
```

It started from PET-MAD's structure, slightly shaken. In 14 steps F fell by 0.22 eV, E0 ended at −1513.6962 eV, and the largest force ended at 0.039 eV/Å. The relaxation and the second sampling of k took 75 min of wall time on 16 CPU cores.

Its atoms are Si 1 to 20, Cu 21 to 60, Ga 61 to 64, Sb 65 to 87 and La 88 to 96. These are the relaxed atoms nearest to the defect, and any others that moved far.

| Atom | From the defect (Å) | Offset x, y, z (Å) | Moved (Å) |
|---|---|---|---|
| La92 (the defect's) | 0.00 | 0.00 0.00 0.00 | 0.47 |
| Cu54 | 2.87 | −1.81 −0.66 2.12 | 0.75 |
| Cu42 | 3.06 | −0.45 2.20 −2.08 | 0.17 |
| Cu29 | 3.07 | 2.63 0.92 1.29 | 0.12 |
| Cu53 | 3.08 | 1.05 −2.02 −2.08 | 0.19 |
| Cu21 | 3.10 | 1.41 2.75 −0.26 | 0.12 |
| Cu31 | 3.10 | 2.81 −1.29 −0.27 | 0.09 |
| Si14 | 3.22 | −1.41 1.68 2.36 | 0.05 |
| Si19 | 3.24 | 0.01 −2.20 2.38 | 0.07 |
| Sb84 | 3.29 | −1.33 −2.68 −1.38 | 0.06 |
| Sb78 | 3.30 | −2.75 1.22 −1.35 | 0.06 |
| Si5 | 3.39 | 0.93 2.47 2.13 | 0.06 |
| Si10 | 3.42 | 2.30 −1.35 2.13 | 0.06 |
| Sb85 | 3.52 | −0.15 −0.07 −3.52 | 0.14 |

E_defect − E_perfect = −1513.6962 − (−1507.2358) = −6.460 eV.

With the second sampling of k the same atoms gave this.

```
   1 F= -.15139444E+04 E0= -.15138837E+04  d E =-.121374E+00
```

There the difference is −1513.8837 − (−1507.3486) = −6.535 eV, which is the one used, as that mesh is denser. The error bar is √(0.075² + 0.007²), which is rounded to 0.08 eV.

Against the pure elements, E_f = −6.535 + (−25.542) − (−29.542) = −2.54 ± 0.08 eV. It becomes −2.54 + (0.15) − (−3.10) = 0.72 eV when fixed by the rival phases.

### All the formation energies

| Defect | fixed by the rival phases (eV) | Error bar (eV) |
|---|---|---|
| Si vacancy | 0.81 | 0.08 |
| Si-on-Cu antisite | 1.03 | 0.04 |
| Si-on-Ga antisite | 0.15 | 0.02 |
| Si-on-Sb antisite | 0.12 | 0.02 |
| Si-on-La antisite | 1.09 | 0.02 |
| Cu vacancy | −0.10 | 0.03 |
| Cu-on-Si antisite | 0.09 | 0.01 |
| Cu-on-Ga antisite | −0.08 | 0.04 |
| Cu-on-Sb antisite | −0.02 | 0.10 |
| Cu-on-La antisite | 0.70 | 0.11 |
| Ga vacancy | 0.20 | 0.04 |
| Ga-on-Si antisite | 0.15 | 0.01 |
| Ga-on-Cu antisite | 0.67 | 0.03 |
| Ga-on-Sb antisite | −0.04 | 0.01 |
| Ga-on-La antisite | 0.75 | 0.07 |
| Sb vacancy | 0.30 | 0.11 |
| Sb-on-Si antisite | −0.09 | 0.02 |
| Sb-on-Cu antisite | 1.14 | 0.06 |
| Sb-on-Ga antisite | 0.69 | 0.06 |
| Sb-on-La antisite | 0.57 | 0.04 |
| La vacancy | 0.64 | 0.15 |
| La-on-Si antisite | 2.40 | 0.06 |
| La-on-Cu antisite | 2.51 | 0.10 |
| La-on-Ga antisite | 2.56 | 0.06 |
| La-on-Sb antisite | 0.72 | 0.08 |

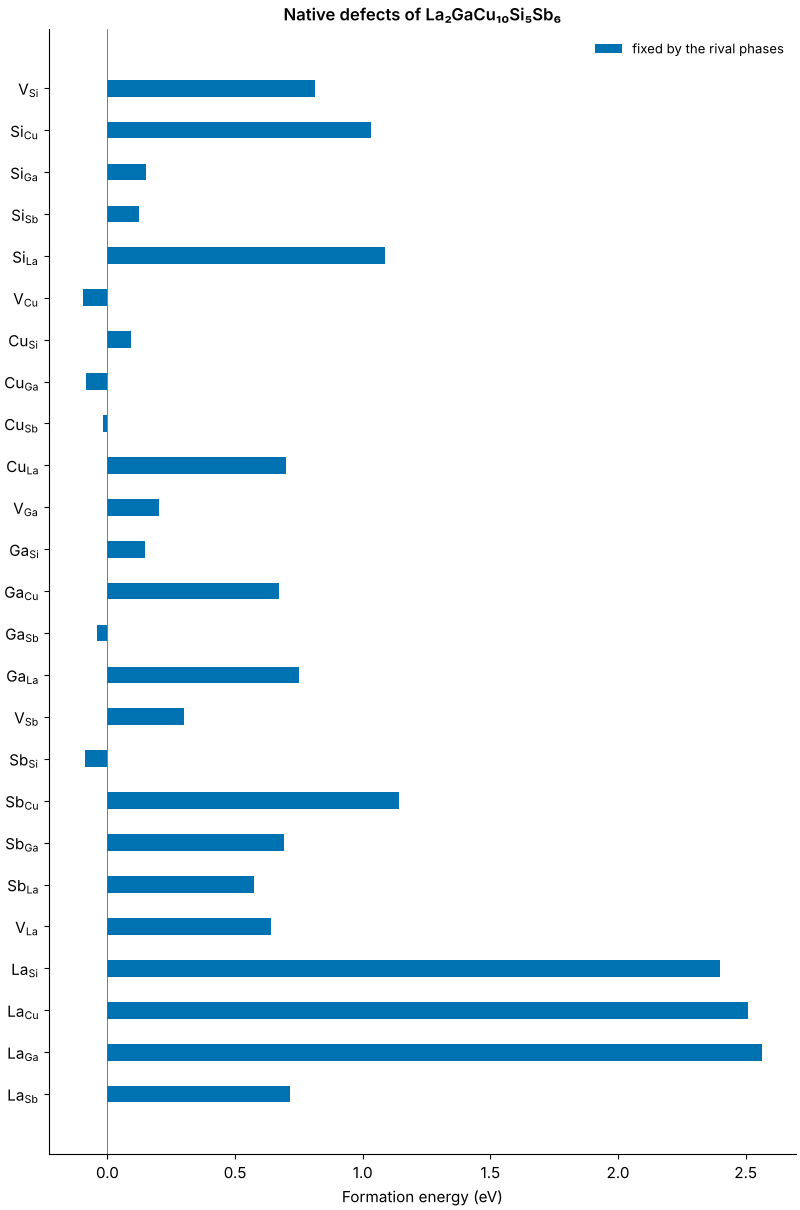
Each defect's formation energy at the chemical potentials that the neighbouring phases fix. V is a vacancy. A pair of elements is an atom of the first on a site of the second.

### Disorder that keeps the composition

A set of defects that keeps the composition has an energy that depends on no chemical potential. Its members are far apart. In its error bar their changes with k add with their signs.

| Set | Defects | Their E_f against the pure elements (eV) | Sum (eV) | For each defect (eV) |
|---|---|---|---|---|
| Si–Sb exchange | Si-on-Sb antisite, Sb-on-Si antisite | (0.12) + (−0.09) | 0.04 ± 0.04 | 0.02 |
| Si–Ga exchange | Si-on-Ga antisite, Ga-on-Si antisite | (0.55) + (−0.25) | 0.30 ± 0.02 | 0.15 |
| Schottky set | 10 × Cu vacancy, Ga vacancy, 2 × La vacancy, 6 × Sb vacancy, 5 × Si vacancy | 10 × (−0.12) + (0.45) + 2 × (3.74) + 6 × (0.15) + 5 × (0.66), with 24 atoms returned to the crystal at −0.191 each | 6.39 ± 1.61 | 0.27 |
| Cu–Ga exchange | Cu-on-Ga antisite, Ga-on-Cu antisite | (0.18) + (0.41) | 0.59 ± 0.08 | 0.29 |
| Ga–Sb exchange | Ga-on-Sb antisite, Sb-on-Ga antisite | (−0.44) + (1.09) | 0.65 ± 0.06 | 0.33 |
| Si–Cu exchange | Si-on-Cu antisite, Cu-on-Si antisite | (1.16) + (−0.04) | 1.12 ± 0.05 | 0.56 |
| Cu–Sb exchange | Cu-on-Sb antisite, Sb-on-Cu antisite | (−0.15) + (1.27) | 1.12 ± 0.17 | 0.56 |
| Sb–La exchange | Sb-on-La antisite, La-on-Sb antisite | (3.82) + (−2.54) | 1.29 ± 0.05 | 0.64 |
| Cu–La exchange | Cu-on-La antisite, La-on-Cu antisite | (3.82) + (−0.61) | 3.21 ± 0.20 | 1.60 |
| Ga–La exchange | Ga-on-La antisite, La-on-Ga antisite | (3.60) + (−0.29) | 3.31 ± 0.02 | 1.66 |
| Si–La exchange | Si-on-La antisite, La-on-Si antisite | (4.34) + (−0.85) | 3.49 ± 0.08 | 1.74 |

### Limits

The supercell has 96 atoms, and no larger one was tried. Each kind was calculated on one site, from one start. Clusters and impurities are left out, so the cheapest defect is only that among defects of single atoms. The crystal has covalent Si–Si bonds, so a defect of a whole bonded group, which wasn't tried, could be cheaper. In 2 of the states that count the energy had nearly stopped falling, but a force of over 0.1 eV/Å was left. The error bars cover the k-points, and the unfinished relaxation, and leave out the cell's size, the functional and any lower minimum that no start found.
